# Simulated properties of Sr5Ge2Cl2, polymorph S9

The nominal charges in Sr5Ge2Cl2 are Sr +2, Ge -4 and Cl -1. A structure search gave the polymorphs and their orderings their names. “The learned potential” is the interatomic potential of that search. Our DFT code, like VASP, is a plane-wave DFT code. These logs supplement a report on the compound, whose other calculations supply the inputs that aren't derived here.

S9, an ordered state, as relaxed in r²SCAN+rVV10 with no U, in fractional coordinates:
P1; a 7.545, b 9.065, c 24.740, α 90.0, β 82.2, γ 90.0
Sr 0.090 0.497 0.996
Sr 0.429 0.998 0.994
Sr 0.003 0.885 0.905
Sr 0.687 0.113 0.751
Sr 0.526 0.614 0.902
Sr 0.212 0.384 0.747
Sr 0.342 0.224 0.864
Sr 0.844 0.280 0.867
Sr 0.369 0.779 0.785
Sr 0.871 0.723 0.789
Sr 0.783 0.499 0.658
Sr 0.122 0.995 0.656
Sr 0.695 0.884 0.569
Sr 0.365 0.111 0.414
Sr 0.288 0.610 0.569
Sr 0.769 0.384 0.415
Sr 0.018 0.246 0.521
Sr 0.510 0.249 0.541
Sr 0.043 0.750 0.463
Sr 0.552 0.746 0.443
Sr 0.261 0.498 0.326
Sr 0.949 0.998 0.326
Sr 0.440 0.884 0.238
Sr 0.924 0.110 0.083
Sr 0.844 0.611 0.238
Sr 0.515 0.384 0.083
Sr 0.658 0.246 0.210
Sr 0.167 0.250 0.190
Sr 0.700 0.749 0.111
Sr 0.191 0.746 0.131
Ge 0.109 0.557 0.870
Ge 0.613 0.444 0.781
Ge 0.600 0.944 0.871
Ge 0.104 0.057 0.782
Ge 0.746 0.553 0.536
Ge 0.315 0.442 0.448
Ge 0.279 0.942 0.535
Ge 0.784 0.053 0.448
Ge 0.425 0.553 0.205
Ge 0.930 0.442 0.117
Ge 0.895 0.942 0.205
Ge 0.464 0.053 0.116
Cl 0.145 0.670 0.688
Cl 0.070 0.169 0.965
Cl 0.702 0.823 0.689
Cl 0.513 0.323 0.963
Cl 0.881 0.670 0.356
Cl 0.766 0.168 0.628
Cl 0.301 0.826 0.357
Cl 0.185 0.325 0.628
Cl 0.444 0.668 0.024
Cl 0.329 0.170 0.296
Cl 0.024 0.824 0.025
Cl 0.909 0.326 0.296
Sr has 5 or 6 Ge/Cl at 3.01–3.55 Å (uncounted ones from 3.52).
By those neighbours, the Sr polyhedra share corners, edges and faces with one another and form a three-dimensional network. All the bonds between cations and anions together form a three-dimensional network.

A calculation below may use another cell or other axes, or relax the structure again.

## Charges and bonding of Sr5Ge2Cl2 in polymorph S9

It is one ordered structure, in space group P1.

Bader's analysis divides space at the surfaces across which the electron density has no gradient, so that each nucleus has a basin. The basins were found in the density of all electrons, rebuilt from the projector-augmented waves, with the weights of Yu and Trinkle in critic2. The smooth valence density was then added up in them, since a grid can't resolve the cusps at the nuclei.

The cell has 54 atoms, and these vectors in Å, which fix the axes x, y and z and all fractional coordinates: a₁ = (7.5453, 0.0016, -0.0023); a₂ = (0.0015, 9.0646, -0.0009); a₃ = (-3.3360, -0.0063, 24.5144). The density is that of r²SCAN+rVV10 in VASP at 600 eV, on a 3×2×1 mesh of k-points, and is tabulated on a grid of 108×144×360 points.

```
       N       E                     dE             d eps       ncg     rms          rms(c)
DAV:   1    -0.892322166854E+03   -0.89232E+03   -0.18219E+01  2760   0.134E+01    0.718E+01
DAV:   2    -0.892100316339E+03    0.22185E+00   -0.13413E+00  3872   0.509E+00    0.405E+01
DAV:   3    -0.892091061394E+03    0.92549E-02   -0.10271E+00  3480   0.261E+00    0.488E+00
DAV:   4    -0.892064933319E+03    0.26128E-01   -0.24212E-01  3840   0.195E+00    0.385E+00
DAV:   5    -0.892068494392E+03   -0.35611E-02   -0.33907E-02  4328   0.375E-01    0.423E-01
DAV:   6    -0.892068230055E+03    0.26434E-03   -0.13622E-03  3736   0.174E-01    0.328E-01
DAV:   7    -0.892068062815E+03    0.16724E-03   -0.35483E-04  2760   0.745E-02    0.150E-01
DAV:   8    -0.892068025103E+03    0.37712E-04   -0.55658E-05  2264   0.255E-02    0.214E-02
DAV:   9    -0.892068031257E+03   -0.61538E-05   -0.72538E-06  1680   0.155E-02
   1 F= -.89206803E+03 E0= -.89206803E+03  d E =-.147701E-23
```

This is critic2's table, with the atoms in order of atomic number. Volumes are in bohr³, each of 0.14818 Å³. The last column has the valence electrons in each basin, and the columns cp, ncp and mult, which label the sites, aren't used. Nor are Pop and Lap, the sums of the whole density and its Laplacian, which the cusps spoil.

```
* Integrated atomic properties
# Integrable properties 1 to 4
# Id   cp   ncp   Name  Z   mult     Volume            Pop             Lap          electrons
  1    1    1      Cl   17  --   2.18718688E+02  1.73861033E+01 -1.88941772E-02  7.91980285E+00
  2    2    2      Cl   17  --   2.18697912E+02  1.74534462E+01  1.51855814E-01  7.91960434E+00
  3    3    3      Cl   17  --   2.21970952E+02  1.80297096E+01  4.75102565E-01  7.91918802E+00
  4    4    4      Cl   17  --   2.22305953E+02  1.74330661E+01  4.12527054E-01  7.91912062E+00
  5    5    5      Cl   17  --   2.13847623E+02  1.75776903E+01 -2.76630056E-01  7.91918545E+00
  6    6    6      Cl   17  --   2.17022089E+02  1.80862499E+01 -7.68414729E-01  7.91770254E+00
  7    7    7      Cl   17  --   2.13885573E+02  1.75008620E+01 -1.85945567E-01  7.91931233E+00
  8    8    8      Cl   17  --   2.17487164E+02  1.90120089E+01  6.58278551E-01  7.91988347E+00
  9    9    9      Cl   17  --   2.16755551E+02  1.85378575E+01  6.16161335E-02  7.91772036E+00
  10   10   10     Cl   17  --   2.13695413E+02  1.72717422E+01 -1.94750932E-02  7.91902945E+00
  11   11   11     Cl   17  --   2.17704093E+02  1.76081806E+01 -2.44329431E-01  7.91977752E+00
  12   12   12     Cl   17  --   2.13876669E+02  1.77310408E+01  1.76257317E-01  7.91943578E+00
  13   13   13     Ge   32  --   3.56635653E+02  3.53866386E+01  5.41371126E-01  1.64294318E+01
  14   14   14     Ge   32  --   3.53172031E+02  3.66670977E+01  6.79276530E-01  1.64205559E+01
  15   15   15     Ge   32  --   3.53701568E+02  3.41368314E+01  1.43853254E-01  1.64203769E+01
  16   16   16     Ge   32  --   3.57116141E+02  3.32084388E+01  2.65613217E-01  1.64293395E+01
  17   17   17     Ge   32  --   3.51449195E+02  3.29923441E+01  4.72049456E-01  1.64229530E+01
  18   18   18     Ge   32  --   3.52505744E+02  3.55118635E+01  1.04550213E+00  1.64216427E+01
  19   19   19     Ge   32  --   3.49685629E+02  3.36633547E+01 -5.74718807E-01  1.64222459E+01
  20   20   20     Ge   32  --   3.51553508E+02  3.32740414E+01 -3.93032025E-02  1.64203044E+01
  21   21   21     Ge   32  --   3.51653253E+02  3.32950562E+01 -1.66300336E-01  1.64208017E+01
  22   22   22     Ge   32  --   3.49948080E+02  3.31395492E+01 -4.96748903E-01  1.64225232E+01
  23   23   23     Ge   32  --   3.52861620E+02  3.30160882E+01 -2.01992860E-01  1.64217501E+01
  24   24   24     Ge   32  --   3.51724994E+02  3.43225670E+01 -3.30080417E-01  1.64235224E+01
  25   25   25     Sr   38  --   1.55715145E+02  3.49782634E+01 -7.41549524E-02  8.59932175E+00
  26   26   26     Sr   38  --   1.55248240E+02  3.63227822E+01 -1.42846171E-01  8.59598935E+00
  27   27   27     Sr   38  --   1.53549938E+02  3.52872668E+01 -1.01707227E-01  8.66456991E+00
  28   28   28     Sr   38  --   1.51217755E+02  3.57086475E+01  1.92049118E-01  8.67910569E+00
  29   29   29     Sr   38  --   1.51221019E+02  3.52344696E+01  3.54667413E-01  8.67927828E+00
  30   30   30     Sr   38  --   1.53713384E+02  3.60832166E+01 -1.26526576E+00  8.66417261E+00
  31   31   31     Sr   38  --   1.39482302E+02  4.11696006E+01 -4.08249904E-01  8.69396846E+00
  32   32   32     Sr   38  --   1.49451983E+02  3.57585715E+01  5.52820437E-01  8.67888517E+00
  33   33   33     Sr   38  --   1.49437723E+02  3.52916367E+01  3.48934462E-01  8.67906995E+00
  34   34   34     Sr   38  --   1.39648320E+02  5.10469441E+01 -2.72225368E-02  8.69462532E+00
  35   35   35     Sr   38  --   1.55329598E+02  3.51749395E+01 -3.09736635E-01  8.59561226E+00
  36   36   36     Sr   38  --   1.55633679E+02  3.52927929E+01 -7.40894185E-02  8.59941425E+00
  37   37   37     Sr   38  --   1.51683607E+02  3.73291595E+01  5.11321124E-01  8.67895002E+00
  38   38   38     Sr   38  --   1.52035478E+02  3.53877739E+01  3.55934546E-01  8.68151593E+00
  39   39   39     Sr   38  --   1.51694215E+02  4.33540741E+01 -9.22491040E-01  8.67563840E+00
  40   40   40     Sr   38  --   1.51445605E+02  3.58111960E+01 -6.24345948E-01  8.67852409E+00
  41   41   41     Sr   38  --   1.43327098E+02  3.52062393E+01 -9.93992248E-01  8.67688257E+00
  42   42   42     Sr   38  --   1.44076632E+02  3.97293036E+01  1.34837266E+00  8.68726293E+00
  43   43   43     Sr   38  --   1.42993460E+02  3.51079735E+01 -1.52944121E-01  8.67869185E+00
  44   44   44     Sr   38  --   1.43684199E+02  3.50876675E+01  1.96084882E-01  8.68410817E+00
  45   45   45     Sr   38  --   1.52230615E+02  3.50838307E+01 -4.77078442E-01  8.59450502E+00
  46   46   46     Sr   38  --   1.52202913E+02  3.49705837E+01 -3.46136387E-01  8.59427666E+00
  47   47   47     Sr   38  --   1.51449695E+02  3.50546529E+01  3.19919870E-02  8.67845361E+00
  48   48   48     Sr   38  --   1.51826452E+02  4.30325352E+01  5.06881557E-01  8.67450493E+00
  49   49   49     Sr   38  --   1.52118227E+02  3.64420174E+01  2.43431500E-01  8.68118355E+00
  50   50   50     Sr   38  --   1.51644325E+02  3.51589064E+01  1.74658898E-02  8.67849043E+00
  51   51   51     Sr   38  --   1.43728873E+02  3.51369363E+01  6.60497445E-02  8.68418083E+00
  52   52   52     Sr   38  --   1.43009625E+02  3.97704318E+01 -6.72586680E-01  8.67916996E+00
  53   53   53     Sr   38  --   1.44094733E+02  3.57092437E+01  3.83684181E-01  8.68694679E+00
  54   54   54     Sr   38  --   1.43460783E+02  3.51615236E+01 -2.77311612E-01  8.67749400E+00
------------------------------------------------------------------------------------------------
  Sum                            1.13143307E+04  1.73212501E+03  7.41529060E-12  5.52000003E+02
```

critic2 took 28.0 s, reading the grids included, with 16 threads (AMD EPYC).

The basins hold 552.000 of the cell's 552 valence electrons, and fill 1676.61 of its 1676.61 Å³. An atom's charge is the valence count that the calculation gives it, less the electrons N in its basin. Its radius is that of a sphere of the basin's volume.

| Site | Atoms | Fractional position | Valence | N | Charge (e) | Volume (Å³) | Radius (Å) |
| --- | --- | --- | --- | --- | --- | --- | --- |
| Sr1 | 1 | 0.910 0.503 0.996 | 10 | 8.599 | +1.401 | 23.07 | 1.77 |
| Sr2 | 1 | 0.571 0.002 0.994 | 10 | 8.596 | +1.404 | 23.01 | 1.76 |
| Sr3 | 1 | 0.997 0.115 0.905 | 10 | 8.665 | +1.335 | 22.75 | 1.76 |
| Sr4 | 1 | 0.313 0.887 0.751 | 10 | 8.679 | +1.321 | 22.41 | 1.75 |
| Sr5 | 1 | 0.474 0.386 0.902 | 10 | 8.679 | +1.321 | 22.41 | 1.75 |
| Sr6 | 1 | 0.788 0.616 0.747 | 10 | 8.664 | +1.336 | 22.78 | 1.76 |
| Sr7 | 1 | 0.658 0.776 0.864 | 10 | 8.694 | +1.306 | 20.67 | 1.70 |
| Sr8 | 1 | 0.156 0.720 0.867 | 10 | 8.679 | +1.321 | 22.15 | 1.74 |
| Sr9 | 1 | 0.631 0.221 0.785 | 10 | 8.679 | +1.321 | 22.14 | 1.74 |
| Sr10 | 1 | 0.129 0.277 0.789 | 10 | 8.695 | +1.305 | 20.69 | 1.70 |
| Sr11 | 1 | 0.217 0.501 0.658 | 10 | 8.596 | +1.404 | 23.02 | 1.76 |
| Sr12 | 1 | 0.878 0.005 0.656 | 10 | 8.599 | +1.401 | 23.06 | 1.77 |
| Sr13 | 1 | 0.305 0.116 0.569 | 10 | 8.679 | +1.321 | 22.48 | 1.75 |
| Sr14 | 1 | 0.635 0.889 0.414 | 10 | 8.681 | +1.319 | 22.53 | 1.75 |
| Sr15 | 1 | 0.712 0.390 0.569 | 10 | 8.676 | +1.324 | 22.48 | 1.75 |
| Sr16 | 1 | 0.231 0.616 0.415 | 10 | 8.678 | +1.322 | 22.44 | 1.75 |
| Sr17 | 1 | 0.982 0.754 0.521 | 10 | 8.677 | +1.323 | 21.24 | 1.72 |
| Sr18 | 1 | 0.490 0.751 0.541 | 10 | 8.687 | +1.313 | 21.35 | 1.72 |
| Sr19 | 1 | 0.957 0.250 0.463 | 10 | 8.679 | +1.321 | 21.19 | 1.72 |
| Sr20 | 1 | 0.448 0.254 0.443 | 10 | 8.684 | +1.316 | 21.29 | 1.72 |
| Sr21 | 1 | 0.739 0.502 0.326 | 10 | 8.595 | +1.405 | 22.56 | 1.75 |
| Sr22 | 1 | 0.051 0.002 0.326 | 10 | 8.594 | +1.406 | 22.55 | 1.75 |
| Sr23 | 1 | 0.560 0.116 0.238 | 10 | 8.678 | +1.322 | 22.44 | 1.75 |
| Sr24 | 1 | 0.076 0.890 0.083 | 10 | 8.675 | +1.325 | 22.50 | 1.75 |
| Sr25 | 1 | 0.156 0.389 0.238 | 10 | 8.681 | +1.319 | 22.54 | 1.75 |
| Sr26 | 1 | 0.485 0.616 0.083 | 10 | 8.678 | +1.322 | 22.47 | 1.75 |
| Sr27 | 1 | 0.342 0.754 0.210 | 10 | 8.684 | +1.316 | 21.30 | 1.72 |
| Sr28 | 1 | 0.833 0.750 0.190 | 10 | 8.679 | +1.321 | 21.19 | 1.72 |
| Sr29 | 1 | 0.300 0.251 0.111 | 10 | 8.687 | +1.313 | 21.35 | 1.72 |
| Sr30 | 1 | 0.809 0.254 0.131 | 10 | 8.678 | +1.322 | 21.26 | 1.72 |
| Ge1 | 1 | 0.891 0.443 0.870 | 14 | 16.429 | -2.429 | 52.85 | 2.33 |
| Ge2 | 1 | 0.387 0.556 0.781 | 14 | 16.421 | -2.421 | 52.33 | 2.32 |
| Ge3 | 1 | 0.400 0.056 0.871 | 14 | 16.420 | -2.420 | 52.41 | 2.32 |
| Ge4 | 1 | 0.896 0.943 0.782 | 14 | 16.429 | -2.429 | 52.92 | 2.33 |
| Ge5 | 1 | 0.254 0.447 0.536 | 14 | 16.423 | -2.423 | 52.08 | 2.32 |
| Ge6 | 1 | 0.685 0.558 0.448 | 14 | 16.422 | -2.422 | 52.24 | 2.32 |
| Ge7 | 1 | 0.721 0.058 0.535 | 14 | 16.422 | -2.422 | 51.82 | 2.31 |
| Ge8 | 1 | 0.216 0.947 0.448 | 14 | 16.420 | -2.420 | 52.09 | 2.32 |
| Ge9 | 1 | 0.575 0.447 0.205 | 14 | 16.421 | -2.421 | 52.11 | 2.32 |
| Ge10 | 1 | 0.070 0.558 0.117 | 14 | 16.422 | -2.422 | 51.86 | 2.31 |
| Ge11 | 1 | 0.105 0.058 0.205 | 14 | 16.422 | -2.422 | 52.29 | 2.32 |
| Ge12 | 1 | 0.536 0.947 0.116 | 14 | 16.424 | -2.424 | 52.12 | 2.32 |
| Cl1 | 1 | 0.855 0.330 0.688 | 7 | 7.920 | -0.920 | 32.41 | 1.98 |
| Cl2 | 1 | 0.930 0.831 0.965 | 7 | 7.920 | -0.920 | 32.41 | 1.98 |
| Cl3 | 1 | 0.298 0.177 0.689 | 7 | 7.919 | -0.919 | 32.89 | 1.99 |
| Cl4 | 1 | 0.487 0.677 0.963 | 7 | 7.919 | -0.919 | 32.94 | 1.99 |
| Cl5 | 1 | 0.119 0.330 0.356 | 7 | 7.919 | -0.919 | 31.69 | 1.96 |
| Cl6 | 1 | 0.234 0.832 0.628 | 7 | 7.918 | -0.918 | 32.16 | 1.97 |
| Cl7 | 1 | 0.699 0.174 0.357 | 7 | 7.919 | -0.919 | 31.69 | 1.96 |
| Cl8 | 1 | 0.815 0.675 0.628 | 7 | 7.920 | -0.920 | 32.23 | 1.97 |
| Cl9 | 1 | 0.556 0.332 0.024 | 7 | 7.918 | -0.918 | 32.12 | 1.97 |
| Cl10 | 1 | 0.671 0.830 0.296 | 7 | 7.919 | -0.919 | 31.67 | 1.96 |
| Cl11 | 1 | 0.976 0.176 0.025 | 7 | 7.920 | -0.920 | 32.26 | 1.97 |
| Cl12 | 1 | 0.091 0.674 0.296 | 7 | 7.919 | -0.919 | 31.69 | 1.96 |

For an error bar the charges were found again in r²SCAN with lighter settings: 500 eV, a 2×2×1 mesh, a grid of 90×108×300 points and no rVV10.

```
* Integrated atomic properties
# Integrable properties 1 to 4
# Id   cp   ncp   Name  Z   mult     Volume            Pop             Lap          electrons
  1    1    1      Cl   17  --   2.18448092E+02  1.74553994E+01 -9.22357809E-02  7.91801906E+00
  2    2    2      Cl   17  --   2.18423486E+02  1.72529826E+01 -3.07576821E-01  7.91781818E+00
  3    3    3      Cl   17  --   2.21730266E+02  1.79627169E+01  7.85826634E-02  7.91750230E+00
  4    4    4      Cl   17  --   2.22076799E+02  2.03837998E+01  9.72625583E-01  7.91745718E+00
  5    5    5      Cl   17  --   2.13557887E+02  1.77318915E+01  1.92075120E+00  7.91756111E+00
  6    6    6      Cl   17  --   2.16714894E+02  1.79175696E+01  1.15114462E-01  7.91601924E+00
  7    7    7      Cl   17  --   2.13604083E+02  1.94344224E+01 -8.71857034E-01  7.91768056E+00
  8    8    8      Cl   17  --   2.17193666E+02  1.76109376E+01  5.83600707E-01  7.91816082E+00
  9    9    9      Cl   17  --   2.16454122E+02  1.89025777E+01  2.82947171E-01  7.91607710E+00
  10   10   10     Cl   17  --   2.13411896E+02  1.71696362E+01  5.39580952E+00  7.91741846E+00
  11   11   11     Cl   17  --   2.17406079E+02  1.79203348E+01  3.50852482E-01  7.91804423E+00
  12   12   12     Cl   17  --   2.13591355E+02  1.81003648E+01 -2.13416557E-02  7.91778743E+00
  13   13   13     Ge   32  --   3.56889498E+02  4.21686881E+01  1.56006695E+00  1.64360787E+01
  14   14   14     Ge   32  --   3.53280917E+02  3.44489747E+01  4.43104588E-02  1.64268589E+01
  15   15   15     Ge   32  --   3.53815699E+02  3.37423114E+01  1.01651759E+00  1.64266466E+01
  16   16   16     Ge   32  --   3.57371904E+02  3.29814624E+01  2.71695506E-01  1.64359109E+01
  17   17   17     Ge   32  --   3.51702095E+02  3.34653136E+01  1.63886900E-01  1.64304711E+01
  18   18   18     Ge   32  --   3.52781368E+02  3.29832840E+01  1.70176711E-01  1.64292758E+01
  19   19   19     Ge   32  --   3.49877956E+02  3.31344038E+01  3.90825359E-01  1.64296407E+01
  20   20   20     Ge   32  --   3.51843960E+02  3.28562909E+01 -1.91546375E-03  1.64281309E+01
  21   21   21     Ge   32  --   3.51929971E+02  3.28399854E+01 -1.12781205E+00  1.64285637E+01
  22   22   22     Ge   32  --   3.50139147E+02  3.45389701E+01  5.69538694E-01  1.64299120E+01
  23   23   23     Ge   32  --   3.53138481E+02  3.28359256E+01 -4.16148579E-01  1.64293331E+01
  24   24   24     Ge   32  --   3.51983208E+02  3.36597432E+01  7.54319827E-01  1.64310545E+01
  25   25   25     Sr   38  --   1.56499237E+02  3.52096352E+01  6.10470705E-03  8.60288608E+00
  26   26   26     Sr   38  --   1.56052567E+02  3.49596566E+01 -3.24634236E-01  8.59957738E+00
  27   27   27     Sr   38  --   1.53415856E+02  3.48878140E+01 -4.89328145E-01  8.66112520E+00
  28   28   28     Sr   38  --   1.50822358E+02  3.68070694E+01 -5.24878164E-01  8.67388139E+00
  29   29   29     Sr   38  --   1.50816870E+02  3.49363653E+01 -1.53942690E+00  8.67399711E+00
  30   30   30     Sr   38  --   1.53578083E+02  3.52465385E+01 -4.97793281E-01  8.66074924E+00
  31   31   31     Sr   38  --   1.39543159E+02  3.86234994E+01 -3.91957937E-01  8.69221710E+00
  32   32   32     Sr   38  --   1.49392887E+02  3.83056220E+01 -2.00113387E-01  8.67648750E+00
  33   33   33     Sr   38  --   1.49376466E+02  3.50607116E+01 -2.65264626E-01  8.67666213E+00
  34   34   34     Sr   38  --   1.39712917E+02  3.50694112E+01 -1.46028732E-01  8.69289967E+00
  35   35   35     Sr   38  --   1.56131501E+02  3.49216026E+01  2.70219616E-01  8.59913970E+00
  36   36   36     Sr   38  --   1.56424876E+02  3.51747145E+01 -1.81091245E-01  8.60307860E+00
  37   37   37     Sr   38  --   1.51386956E+02  3.49112709E+01  1.90695605E-01  8.67415673E+00
  38   38   38     Sr   38  --   1.51711100E+02  3.62519690E+01  1.11533406E-02  8.67643051E+00
  39   39   39     Sr   38  --   1.51344858E+02  3.72523589E+01 -3.01891598E-01  8.67054102E+00
  40   40   40     Sr   38  --   1.51103266E+02  3.49176181E+01 -3.62583985E-01  8.67341907E+00
  41   41   41     Sr   38  --   1.43448177E+02  3.48857373E+01 -6.35962956E-01  8.67506765E+00
  42   42   42     Sr   38  --   1.43841578E+02  3.65716115E+01 -1.50463046E-01  8.68360348E+00
  43   43   43     Sr   38  --   1.43107138E+02  4.04467353E+01 -7.74062759E-01  8.67678855E+00
  44   44   44     Sr   38  --   1.43458502E+02  3.49504220E+01  3.09935735E-01  8.68051868E+00
  45   45   45     Sr   38  --   1.53009778E+02  3.49743772E+01 -4.58336827E-01  8.59802757E+00
  46   46   46     Sr   38  --   1.52982194E+02  3.51975252E+01 -5.34679522E-01  8.59782711E+00
  47   47   47     Sr   38  --   1.51105100E+02  3.48575922E+01  2.57745394E-01  8.67334136E+00
  48   48   48     Sr   38  --   1.51474419E+02  4.46517576E+01  4.55441604E-01  8.66937176E+00
  49   49   49     Sr   38  --   1.51809181E+02  3.62547071E+01  5.28056639E-01  8.67621873E+00
  50   50   50     Sr   38  --   1.51343807E+02  3.49690627E+01 -3.37062784E-01  8.67370492E+00
  51   51   51     Sr   38  --   1.43498837E+02  3.51752683E+01  1.76033954E-01  8.68055655E+00
  52   52   52     Sr   38  --   1.43125969E+02  6.75777074E+01 -4.76693744E+00  8.67728675E+00
  53   53   53     Sr   38  --   1.43863336E+02  3.58804470E+01 -3.32045243E-01  8.68330227E+00
  54   54   54     Sr   38  --   1.43582919E+02  3.49631724E+01 -7.93578179E-01  8.67569759E+00
------------------------------------------------------------------------------------------------
  Sum                            1.13143307E+04  1.74138997E+03 -1.55659929E-11  5.51999984E+02
```

critic2 took 9.4 s, reading the grids included, with 16 threads (AMD EPYC).

Then they were found with those settings in the hybrid HSE06.

```
       N       E                     dE             d eps       ncg     rms          rms(c)
DAV:   1    -0.368123763970E+03   -0.36812E+03   -0.10619E+01  3040   0.957E+00    0.292E+01
DAV:   2    -0.368248788510E+03   -0.12502E+00   -0.93125E-01  3696   0.239E+00    0.444E+01
DAV:   3    -0.368225585150E+03    0.23203E-01   -0.72706E-02  4176   0.603E-01    0.380E+01
DAV:   4    -0.368215974061E+03    0.96111E-02   -0.25252E-02  2688   0.336E-01    0.288E+01
DAV:   5    -0.368214472905E+03    0.15012E-02   -0.13606E-02  2576   0.273E-01    0.218E+01
DAV:   6    -0.368214376524E+03    0.96381E-04   -0.34830E-03  2048   0.186E-01    0.163E+01
DAV:   7    -0.368214342573E+03    0.33951E-04   -0.10668E-03  1728   0.142E-01    0.123E+01
DAV:   8    -0.368214357646E+03   -0.15073E-04   -0.71418E-04  1728   0.119E-01    0.920E+00
DAV:   9    -0.368214409436E+03   -0.51790E-04   -0.54001E-04  1728   0.921E-02    0.691E+00
DAV:  10    -0.368214465062E+03   -0.55627E-04   -0.36925E-04  1680   0.869E-02    0.518E+00
DAV:  11    -0.368214508415E+03   -0.43353E-04   -0.25229E-04  1680   0.696E-02    0.389E+00
DAV:  12    -0.368214544562E+03   -0.36147E-04   -0.18101E-04  1584   0.565E-02    0.291E+00
DAV:  13    -0.368214569968E+03   -0.25406E-04   -0.11172E-04  1584   0.452E-02    0.218E+00
DAV:  14    -0.368214588392E+03   -0.18424E-04   -0.74495E-05  1536   0.352E-02
   1 F= -.36821459E+03 E0= -.36821459E+03  d E =-.332221E-26
```

```
* Integrated atomic properties
# Integrable properties 1 to 4
# Id   cp   ncp   Name  Z   mult     Volume            Pop             Lap          electrons
  1    1    1      Cl   17  --   2.17942525E+02  1.74552473E+01 -7.13892308E-02  7.91811111E+00
  2    2    2      Cl   17  --   2.17916767E+02  1.72528425E+01 -2.25118051E-01  7.91792172E+00
  3    3    3      Cl   17  --   2.21277322E+02  1.79629899E+01  5.40707993E-02  7.91801701E+00
  4    4    4      Cl   17  --   2.21626804E+02  2.03841092E+01  9.20287102E-01  7.91800900E+00
  5    5    5      Cl   17  --   2.13050429E+02  1.77316612E+01  1.90708211E+00  7.91755603E+00
  6    6    6      Cl   17  --   2.16224689E+02  1.79174180E+01  8.45624601E-02  7.91612296E+00
  7    7    7      Cl   17  --   2.13095055E+02  1.94341452E+01 -9.36190028E-01  7.91764484E+00
  8    8    8      Cl   17  --   2.16671094E+02  1.76107346E+01  5.62950656E-01  7.91820424E+00
  9    9    9      Cl   17  --   2.15961493E+02  1.89023779E+01  2.47357802E-01  7.91611971E+00
  10   10   10     Cl   17  --   2.12905451E+02  1.71693997E+01  4.94329483E+00  7.91740819E+00
  11   11   11     Cl   17  --   2.16887945E+02  1.79201362E+01  3.35226711E-01  7.91810504E+00
  12   12   12     Cl   17  --   2.13083779E+02  1.81000968E+01 -9.68169601E-03  7.91775727E+00
  13   13   13     Ge   32  --   3.56013925E+02  4.21423658E+01  1.20562736E+00  1.64094062E+01
  14   14   14     Ge   32  --   3.52419546E+02  3.44226510E+01 -3.83858354E-02  1.64001279E+01
  15   15   15     Ge   32  --   3.52961552E+02  3.37160424E+01  9.33561486E-01  1.63999810E+01
  16   16   16     Ge   32  --   3.56503142E+02  3.29551952E+01  7.93058529E-02  1.64092869E+01
  17   17   17     Ge   32  --   3.50888351E+02  3.34396617E+01  2.01028149E-01  1.64044153E+01
  18   18   18     Ge   32  --   3.51971052E+02  3.29576715E+01  6.36953451E-01  1.64032957E+01
  19   19   19     Ge   32  --   3.48983354E+02  3.31081494E+01  5.47811603E-01  1.64030224E+01
  20   20   20     Ge   32  --   3.50990007E+02  3.28304464E+01  1.75811131E-02  1.64019566E+01
  21   21   21     Ge   32  --   3.51069802E+02  3.28140872E+01 -1.03758455E+00  1.64023106E+01
  22   22   22     Ge   32  --   3.49239800E+02  3.45127140E+01  8.22925460E-01  1.64032738E+01
  23   23   23     Ge   32  --   3.52334753E+02  3.28103811E+01 -1.58025083E-01  1.64034331E+01
  24   24   24     Ge   32  --   3.51178258E+02  3.36341269E+01  6.14576661E-01  1.64050332E+01
  25   25   25     Sr   38  --   1.57366939E+02  3.52187239E+01  1.87469803E-01  8.61197193E+00
  26   26   26     Sr   38  --   1.56944515E+02  3.49687283E+01 -2.32843404E-01  8.60864112E+00
  27   27   27     Sr   38  --   1.53960086E+02  3.48975408E+01 -4.38812514E-01  8.67091942E+00
  28   28   28     Sr   38  --   1.51282254E+02  3.68170338E+01 -4.86221446E-01  8.68394277E+00
  29   29   29     Sr   38  --   1.51277345E+02  3.49463548E+01 -1.41415463E+00  8.68406109E+00
  30   30   30     Sr   38  --   1.54122959E+02  3.52562217E+01 -4.50577605E-01  8.67052199E+00
  31   31   31     Sr   38  --   1.39990188E+02  3.86359361E+01 -1.90760504E-01  8.70464451E+00
  32   32   32     Sr   38  --   1.49894733E+02  3.83181734E+01 -1.20213227E-01  8.68908269E+00
  33   33   33     Sr   38  --   1.49879300E+02  3.50732882E+01 -2.21288152E-01  8.68928178E+00
  34   34   34     Sr   38  --   1.40163355E+02  3.50818465E+01 -9.92993211E-02  8.70534160E+00
  35   35   35     Sr   38  --   1.57029162E+02  3.49306805E+01  1.90525371E-01  8.60821162E+00
  36   36   36     Sr   38  --   1.57291329E+02  3.51837458E+01 -1.71380851E-01  8.61211182E+00
  37   37   37     Sr   38  --   1.51818167E+02  3.49204377E+01  1.39599185E-01  8.68340620E+00
  38   38   38     Sr   38  --   1.52151059E+02  3.62612868E+01 -3.60208022E-02  8.68586752E+00
  39   39   39     Sr   38  --   1.51731709E+02  3.72613536E+01 -4.40665952E-01  8.67964228E+00
  40   40   40     Sr   38  --   1.51506070E+02  3.49268177E+01 -3.75202810E-01  8.68271882E+00
  41   41   41     Sr   38  --   1.43962374E+02  3.48983930E+01 -6.35152995E-01  8.68771793E+00
  42   42   42     Sr   38  --   1.44195770E+02  3.65827394E+01 -1.70460992E-01  8.69481394E+00
  43   43   43     Sr   38  --   1.43630855E+02  4.04595009E+01 -7.73738265E-01  8.68955504E+00
  44   44   44     Sr   38  --   1.43817971E+02  3.49617025E+01  3.14939727E-01  8.69187974E+00
  45   45   45     Sr   38  --   1.53967276E+02  3.49837673E+01 -4.60072215E-01  8.60743008E+00
  46   46   46     Sr   38  --   1.53934141E+02  3.52068692E+01 -5.16491518E-01  8.60718521E+00
  47   47   47     Sr   38  --   1.51506941E+02  3.48667738E+01  2.25330627E-01  8.68261316E+00
  48   48   48     Sr   38  --   1.51856964E+02  4.46607540E+01  3.29090869E-01  8.67845265E+00
  49   49   49     Sr   38  --   1.52249428E+02  3.62640103E+01  4.27687032E-01  8.68565024E+00
  50   50   50     Sr   38  --   1.51780039E+02  3.49782349E+01 -4.22746891E-01  8.68296331E+00
  51   51   51     Sr   38  --   1.43859778E+02  3.51865796E+01  2.71350186E-01  8.69194731E+00
  52   52   52     Sr   38  --   1.43646366E+02  6.75904462E+01 -4.92584926E+00  8.69000461E+00
  53   53   53     Sr   38  --   1.44218654E+02  3.58915931E+01 -3.67847651E-01  8.69453103E+00
  54   54   54     Sr   38  --   1.44098097E+02  3.49758380E+01 -7.74020923E-01  8.68835285E+00
------------------------------------------------------------------------------------------------
  Sum                            1.13143307E+04  1.74139002E+03 -2.54386512E-11  5.51999984E+02
```

The error bar is the root of the sum of the squares of the two changes in each element's mean. It covers the settings and the choice between these two functionals, and not the choice of how to divide space.

| Element | First run (e) | Lighter settings (e) | HSE06 (e) | ± |
| --- | --- | --- | --- | --- |
| Sr | +1.337 | +1.339 | +1.329 | 0.011 |
| Ge | -2.423 | -2.430 | -2.404 | 0.027 |
| Cl | -0.919 | -0.917 | -0.918 | 0.002 |

Hirshfeld's rule divides space otherwise. It shares the density at each point among the atoms in proportion to their free, neutral densities, and usually gives smaller charges. Here it was applied to the smooth valence density of the first run.

```
* Integrated atomic properties
# Integrable properties 1 to 4
# Id   cp   ncp   Name  Z   mult     Volume            Pop             Lap          electrons
  1    1    1      Cl   17  --   1.38981593E+02  1.65221581E+01 -1.92869932E+00  7.06322835E+00
  2    2    2      Cl   17  --   1.39010865E+02  1.65896384E+01 -1.93065909E+00  7.06316535E+00
  3    3    3      Cl   17  --   1.40652084E+02  1.71743036E+01 -1.92405837E+00  7.07096969E+00
  4    4    4      Cl   17  --   1.40788021E+02  1.65782802E+01 -1.90858718E+00  7.07151306E+00
  5    5    5      Cl   17  --   1.36883502E+02  1.67120531E+01 -1.93931753E+00  7.06111234E+00
  6    6    6      Cl   17  --   1.38331628E+02  1.72244772E+01 -1.94099332E+00  7.06335636E+00
  7    7    7      Cl   17  --   1.36798689E+02  1.66345815E+01 -1.93837827E+00  7.06060829E+00
  8    8    8      Cl   17  --   1.38249636E+02  1.81512725E+01 -1.95194234E+00  7.06652123E+00
  9    9    9      Cl   17  --   1.38184598E+02  1.76750631E+01 -1.95186638E+00  7.06237957E+00
  10   10   10     Cl   17  --   1.36820355E+02  1.64061392E+01 -1.93075578E+00  7.06099909E+00
  11   11   11     Cl   17  --   1.38340932E+02  1.67479399E+01 -1.92424922E+00  7.06690550E+00
  12   12   12     Cl   17  --   1.36790199E+02  1.68646116E+01 -1.94378394E+00  7.06058315E+00
  13   13   13     Ge   32  --   1.78562288E+02  3.33618421E+01 -1.39652339E+00  1.43796665E+01
  14   14   14     Ge   32  --   1.78344005E+02  3.46558976E+01 -1.40730144E+00  1.43840275E+01
  15   15   15     Ge   32  --   1.78521791E+02  3.21256654E+01 -1.39233607E+00  1.43839498E+01
  16   16   16     Ge   32  --   1.78734660E+02  3.11838185E+01 -1.38388688E+00  1.43798154E+01
  17   17   17     Ge   32  --   1.77629698E+02  3.09733484E+01 -1.38661152E+00  1.43785955E+01
  18   18   18     Ge   32  --   1.77879535E+02  3.34940158E+01 -1.39914062E+00  1.43785449E+01
  19   19   19     Ge   32  --   1.76798031E+02  3.16467690E+01 -1.39232160E+00  1.43799057E+01
  20   20   20     Ge   32  --   1.77624913E+02  3.12578168E+01 -1.38801335E+00  1.43787425E+01
  21   21   21     Ge   32  --   1.77648312E+02  3.12785826E+01 -1.38794243E+00  1.43789946E+01
  22   22   22     Ge   32  --   1.76895544E+02  3.11229596E+01 -1.38929453E+00  1.43802128E+01
  23   23   23     Ge   32  --   1.78038447E+02  3.09983162E+01 -1.38534056E+00  1.43787930E+01
  24   24   24     Ge   32  --   1.77760321E+02  3.23029726E+01 -1.39250765E+00  1.43786198E+01
  25   25   25     Sr   38  --   2.70409513E+02  3.61427135E+01  1.57333158E+00  9.76812594E+00
  26   26   26     Sr   38  --   2.69901897E+02  3.74886124E+01  1.58575197E+00  9.76588567E+00
  27   27   27     Sr   38  --   2.61215654E+02  3.64296658E+01  1.27651656E+00  9.81371071E+00
  28   28   28     Sr   38  --   2.54449490E+02  3.68481274E+01  1.28057171E+00  9.82568592E+00
  29   29   29     Sr   38  --   2.54467201E+02  3.63738207E+01  1.27909920E+00  9.82573638E+00
  30   30   30     Sr   38  --   2.61455581E+02  3.72253096E+01  1.28349802E+00  9.81300082E+00
  31   31   31     Sr   38  --   2.27196160E+02  4.23429075E+01  1.29099398E+00  9.87621250E+00
  32   32   32     Sr   38  --   2.48606574E+02  3.68998820E+01  1.20458063E+00  9.82929599E+00
  33   33   33     Sr   38  --   2.48522453E+02  3.64330659E+01  1.20475522E+00  9.82962155E+00
  34   34   34     Sr   38  --   2.27401130E+02  5.22194092E+01  1.29162151E+00  9.87604221E+00
  35   35   35     Sr   38  --   2.69970826E+02  3.63405352E+01  1.58954448E+00  9.76524805E+00
  36   36   36     Sr   38  --   2.70272168E+02  3.64579233E+01  1.57826882E+00  9.76889594E+00
  37   37   37     Sr   38  --   2.54504070E+02  3.84619650E+01  1.28381431E+00  9.81855860E+00
  38   38   38     Sr   38  --   2.53470311E+02  3.65182549E+01  1.26783346E+00  9.81890302E+00
  39   39   39     Sr   38  --   2.54508490E+02  4.44867226E+01  1.27742197E+00  9.81490048E+00
  40   40   40     Sr   38  --   2.53630733E+02  3.69434287E+01  1.26782025E+00  9.81749245E+00
  41   41   41     Sr   38  --   2.36377886E+02  3.63818171E+01  1.25610963E+00  9.86163769E+00
  42   42   42     Sr   38  --   2.37252316E+02  4.08730705E+01  1.26757596E+00  9.83983207E+00
  43   43   43     Sr   38  --   2.35544307E+02  3.62833303E+01  1.24958958E+00  9.86332338E+00
  44   44   44     Sr   38  --   2.36632181E+02  3.62349255E+01  1.26849565E+00  9.84018281E+00
  45   45   45     Sr   38  --   2.65657914E+02  3.62665975E+01  1.61168796E+00  9.78127449E+00
  46   46   46     Sr   38  --   2.65677796E+02  3.61536197E+01  1.61060565E+00  9.78128655E+00
  47   47   47     Sr   38  --   2.53673175E+02  3.61868906E+01  1.26306115E+00  9.81740050E+00
  48   48   48     Sr   38  --   2.54918821E+02  4.41654581E+01  1.27122301E+00  9.81398430E+00
  49   49   49     Sr   38  --   2.53659876E+02  3.75725369E+01  1.26775766E+00  9.81859467E+00
  50   50   50     Sr   38  --   2.54588705E+02  3.62922509E+01  1.28382517E+00  9.81862887E+00
  51   51   51     Sr   38  --   2.36730928E+02  3.62843305E+01  1.26722859E+00  9.84041055E+00
  52   52   52     Sr   38  --   2.35469464E+02  4.09453785E+01  1.24832124E+00  9.86334192E+00
  53   53   53     Sr   38  --   2.37395043E+02  3.68535162E+01  1.26480938E+00  9.84002037E+00
  54   54   54     Sr   38  --   2.36500406E+02  3.63364196E+01  1.24879647E+00  9.86155860E+00
------------------------------------------------------------------------------------------------
  Sum                            1.13143307E+04  1.73212501E+03 -3.79300813E-10  5.52000003E+02
```

critic2 took 46.9 s, reading the grids included, with 16 threads (AMD EPYC).

| Element | Valence | Mean N | Hirshfeld charge (e) | Bader charge (e) |
| --- | --- | --- | --- | --- |
| Sr | 10 | 9.822 | +0.178 | +1.337 |
| Ge | 14 | 14.380 | -0.380 | -2.423 |
| Cl | 7 | 7.064 | -0.064 | -0.919 |

The nominal charges are oxidation states that were assumed with the composition, and not calculated, so they need not be this structure's. Against them the mean Bader charges are Sr +1.34 for +2 (67%), Ge -2.42 for -4 (61%) and Cl -0.92 for -1 (92%).

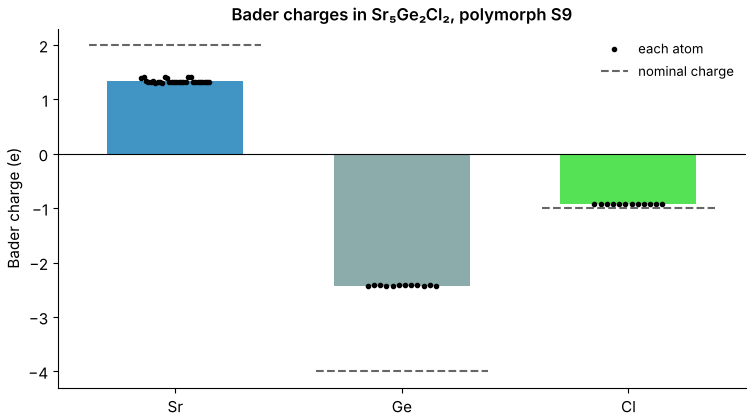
The Bader charge of each atom (dots) and each element's mean (bars), with the assumed nominal charges (dashed).

Neighbours are pairs with no third atom in the sphere that they span, and within 1.2 times either atom's nearest distance, with each distance scaled by the two covalent radii. A contact with under a fifth of the density of the densest one between the same elements is left out, as is one whose line dips twice. Along each pair's straight line the density of all electrons was interpolated, and its least value found. That lies close to the bond critical point of an unbent bond. It is low where closed shells touch, and higher where electrons are shared. Its place divides the distance into two radii.

| Pair | Distance (Å) | In the cell | Least density (e/Å³) | First radius (Å) | Second radius (Å) |
| --- | --- | --- | --- | --- | --- |
| Sr2–Ge12 | 3.106 | 1 | 0.158 | 1.46 | 1.65 |
| Sr11–Ge5 | 3.109 | 1 | 0.157 | 1.46 | 1.65 |
| Sr12–Ge7 | 3.110 | 1 | 0.157 | 1.46 | 1.65 |
| Sr1–Ge10 | 3.111 | 1 | 0.156 | 1.46 | 1.65 |
| Sr5–Ge3 | 3.121 | 1 | 0.159 | 1.47 | 1.65 |
| Sr16–Ge8 | 3.121 | 1 | 0.162 | 1.47 | 1.65 |
| Sr4–Ge2 | 3.123 | 1 | 0.159 | 1.47 | 1.66 |
| Sr14–Ge6 | 3.123 | 1 | 0.162 | 1.47 | 1.66 |
| Sr23–Ge9 | 3.123 | 1 | 0.162 | 1.47 | 1.66 |
| Sr24–Ge10 | 3.125 | 1 | 0.162 | 1.47 | 1.66 |
| Sr25–Ge11 | 3.126 | 1 | 0.161 | 1.47 | 1.66 |
| Sr15–Ge7 | 3.127 | 1 | 0.161 | 1.47 | 1.66 |
| Sr26–Ge12 | 3.127 | 1 | 0.161 | 1.47 | 1.66 |
| Sr21–Ge6 | 3.129 | 1 | 0.153 | 1.47 | 1.66 |
| Sr13–Ge5 | 3.130 | 1 | 0.160 | 1.47 | 1.66 |
| Sr22–Ge11 | 3.131 | 1 | 0.152 | 1.47 | 1.66 |
| Sr21–Ge9 | 3.132 | 1 | 0.152 | 1.47 | 1.66 |
| Sr22–Ge8 | 3.133 | 1 | 0.152 | 1.47 | 1.66 |
| Sr1–Ge1 | 3.142 | 1 | 0.153 | 1.48 | 1.67 |
| Sr12–Ge4 | 3.144 | 1 | 0.153 | 1.48 | 1.67 |
| Sr6–Ge4 | 3.170 | 1 | 0.149 | 1.49 | 1.68 |
| Sr3–Ge1 | 3.172 | 1 | 0.149 | 1.49 | 1.68 |
| Sr2–Ge3 | 3.181 | 1 | 0.145 | 1.50 | 1.69 |
| Sr11–Ge2 | 3.182 | 1 | 0.145 | 1.50 | 1.69 |
| Sr19–Ge7 | 3.212 | 1 | 0.137 | 1.51 | 1.70 |
| Sr28–Ge10 | 3.212 | 1 | 0.137 | 1.51 | 1.70 |
| Sr10–Ge2 | 3.213 | 1 | 0.141 | 1.51 | 1.70 |
| Sr8–Ge1 | 3.216 | 1 | 0.137 | 1.51 | 1.70 |
| Sr7–Ge3 | 3.217 | 1 | 0.141 | 1.51 | 1.71 |
| Sr9–Ge4 | 3.217 | 1 | 0.137 | 1.51 | 1.71 |
| Sr19–Ge5 | 3.219 | 1 | 0.135 | 1.51 | 1.71 |
| Sr17–Ge6 | 3.220 | 1 | 0.136 | 1.51 | 1.71 |
| Sr30–Ge9 | 3.221 | 1 | 0.135 | 1.51 | 1.71 |
| Sr30–Ge11 | 3.221 | 1 | 0.135 | 1.51 | 1.71 |
| Sr17–Ge8 | 3.222 | 1 | 0.135 | 1.51 | 1.71 |
| Sr28–Ge12 | 3.225 | 1 | 0.134 | 1.48 | 1.74 |
| Sr10–Ge1 | 3.246 | 1 | 0.136 | 1.49 | 1.75 |
| Sr7–Ge4 | 3.251 | 1 | 0.136 | 1.50 | 1.76 |
| Sr29–Ge12 | 3.270 | 1 | 0.133 | 1.50 | 1.77 |
| Sr18–Ge5 | 3.273 | 1 | 0.132 | 1.51 | 1.77 |
| Sr27–Ge11 | 3.274 | 1 | 0.132 | 1.51 | 1.77 |
| Sr20–Ge6 | 3.278 | 1 | 0.132 | 1.51 | 1.77 |
| Sr8–Ge2 | 3.292 | 1 | 0.127 | 1.51 | 1.78 |
| Sr9–Ge3 | 3.293 | 1 | 0.127 | 1.51 | 1.78 |
| Sr29–Ge10 | 3.293 | 1 | 0.130 | 1.51 | 1.78 |
| Sr18–Ge7 | 3.294 | 1 | 0.129 | 1.52 | 1.78 |
| Sr6–Ge2 | 3.297 | 1 | 0.125 | 1.52 | 1.78 |
| Sr20–Ge8 | 3.297 | 1 | 0.129 | 1.52 | 1.78 |
| Sr27–Ge9 | 3.297 | 1 | 0.129 | 1.52 | 1.78 |
| Sr3–Ge3 | 3.301 | 1 | 0.124 | 1.52 | 1.78 |
| Sr14–Ge7 | 3.343 | 1 | 0.123 | 1.54 | 1.81 |
| Sr4–Ge3 | 3.344 | 1 | 0.122 | 1.54 | 1.81 |
| Sr15–Ge6 | 3.346 | 1 | 0.123 | 1.54 | 1.81 |
| Sr5–Ge2 | 3.347 | 1 | 0.122 | 1.54 | 1.81 |
| Sr16–Ge5 | 3.347 | 1 | 0.123 | 1.54 | 1.81 |
| Sr23–Ge12 | 3.347 | 1 | 0.123 | 1.54 | 1.81 |
| Sr24–Ge11 | 3.347 | 1 | 0.123 | 1.54 | 1.81 |
| Sr25–Ge10 | 3.347 | 1 | 0.122 | 1.54 | 1.81 |
| Sr7–Ge2 | 3.349 | 1 | 0.125 | 1.54 | 1.81 |
| Sr9–Ge1 | 3.354 | 1 | 0.120 | 1.54 | 1.81 |
| Sr10–Ge3 | 3.354 | 1 | 0.124 | 1.54 | 1.81 |
| Sr8–Ge4 | 3.356 | 1 | 0.119 | 1.54 | 1.81 |
| Sr13–Ge8 | 3.360 | 1 | 0.120 | 1.55 | 1.81 |
| Sr26–Ge9 | 3.366 | 1 | 0.119 | 1.55 | 1.82 |
| Sr20–Ge7 | 3.373 | 1 | 0.122 | 1.55 | 1.82 |
| Sr27–Ge10 | 3.377 | 1 | 0.121 | 1.52 | 1.86 |
| Sr27–Ge12 | 3.382 | 1 | 0.120 | 1.52 | 1.86 |
| Sr5–Ge1 | 3.383 | 1 | 0.115 | 1.56 | 1.83 |
| Sr20–Ge5 | 3.384 | 1 | 0.120 | 1.52 | 1.86 |
| Sr4–Ge4 | 3.385 | 1 | 0.115 | 1.56 | 1.83 |
| Sr18–Ge8 | 3.389 | 1 | 0.120 | 1.53 | 1.86 |
| Sr18–Ge6 | 3.390 | 1 | 0.120 | 1.53 | 1.86 |
| Sr29–Ge11 | 3.390 | 1 | 0.120 | 1.53 | 1.86 |
| Sr29–Ge9 | 3.394 | 1 | 0.119 | 1.53 | 1.87 |
| Sr26–Ge10 | 3.397 | 1 | 0.112 | 1.56 | 1.83 |
| Sr13–Ge7 | 3.400 | 1 | 0.112 | 1.56 | 1.84 |
| Sr25–Ge9 | 3.410 | 1 | 0.110 | 1.57 | 1.84 |
| Sr3–Ge4 | 3.411 | 1 | 0.112 | 1.53 | 1.88 |
| Sr28–Ge9 | 3.413 | 1 | 0.110 | 1.57 | 1.84 |
| Sr14–Ge8 | 3.416 | 1 | 0.110 | 1.57 | 1.84 |
| Sr19–Ge8 | 3.418 | 1 | 0.109 | 1.57 | 1.85 |
| Sr6–Ge1 | 3.419 | 1 | 0.111 | 1.54 | 1.88 |
| Sr17–Ge7 | 3.430 | 1 | 0.107 | 1.58 | 1.85 |
| Sr30–Ge10 | 3.430 | 1 | 0.107 | 1.58 | 1.85 |
| Sr17–Ge5 | 3.446 | 1 | 0.105 | 1.59 | 1.86 |
| Sr19–Ge6 | 3.448 | 1 | 0.105 | 1.59 | 1.86 |
| Sr30–Ge12 | 3.450 | 1 | 0.105 | 1.59 | 1.86 |
| Sr28–Ge11 | 3.455 | 1 | 0.104 | 1.55 | 1.90 |
| Sr16–Ge6 | 3.458 | 1 | 0.105 | 1.56 | 1.90 |
| Sr23–Ge11 | 3.462 | 1 | 0.104 | 1.56 | 1.90 |
| Sr15–Ge5 | 3.480 | 1 | 0.102 | 1.57 | 1.91 |
| Sr7–Ge1 | 3.484 | 1 | 0.104 | 1.57 | 1.92 |
| Sr10–Ge4 | 3.493 | 1 | 0.102 | 1.57 | 1.92 |
| Sr24–Ge12 | 3.500 | 1 | 0.099 | 1.57 | 1.93 |
| Sr9–Ge2 | 3.547 | 1 | 0.096 | 1.60 | 1.95 |
| Sr8–Ge3 | 3.553 | 1 | 0.095 | 1.60 | 1.95 |
| Sr13–Cl3 | 3.013 | 1 | 0.132 | 1.45 | 1.57 |
| Sr26–Cl4 | 3.015 | 1 | 0.132 | 1.45 | 1.57 |
| Sr15–Cl8 | 3.016 | 1 | 0.134 | 1.45 | 1.57 |
| Sr24–Cl11 | 3.016 | 1 | 0.134 | 1.45 | 1.57 |
| Sr23–Cl10 | 3.022 | 1 | 0.133 | 1.45 | 1.57 |
| Sr14–Cl7 | 3.024 | 1 | 0.132 | 1.45 | 1.57 |
| Sr16–Cl5 | 3.024 | 1 | 0.132 | 1.45 | 1.57 |
| Sr25–Cl12 | 3.025 | 1 | 0.132 | 1.45 | 1.57 |
| Sr16–Cl12 | 3.030 | 1 | 0.127 | 1.45 | 1.58 |
| Sr23–Cl7 | 3.030 | 1 | 0.127 | 1.45 | 1.58 |
| Sr26–Cl9 | 3.031 | 1 | 0.130 | 1.45 | 1.58 |
| Sr3–Cl11 | 3.032 | 1 | 0.126 | 1.46 | 1.58 |
| Sr6–Cl8 | 3.032 | 1 | 0.126 | 1.46 | 1.58 |
| Sr14–Cl10 | 3.032 | 1 | 0.126 | 1.46 | 1.58 |
| Sr25–Cl5 | 3.033 | 1 | 0.126 | 1.46 | 1.58 |
| Sr13–Cl6 | 3.035 | 1 | 0.128 | 1.46 | 1.58 |
| Sr4–Cl3 | 3.036 | 1 | 0.129 | 1.46 | 1.58 |
| Sr5–Cl4 | 3.036 | 1 | 0.129 | 1.46 | 1.58 |
| Sr15–Cl1 | 3.041 | 1 | 0.124 | 1.46 | 1.58 |
| Sr24–Cl2 | 3.041 | 1 | 0.124 | 1.46 | 1.58 |
| Sr6–Cl1 | 3.042 | 1 | 0.125 | 1.46 | 1.58 |
| Sr3–Cl2 | 3.045 | 1 | 0.125 | 1.46 | 1.58 |
| Sr5–Cl9 | 3.050 | 1 | 0.123 | 1.46 | 1.59 |
| Sr7–Cl2 | 3.050 | 1 | 0.122 | 1.46 | 1.59 |
| Sr4–Cl6 | 3.052 | 1 | 0.122 | 1.46 | 1.59 |
| Sr10–Cl1 | 3.054 | 1 | 0.121 | 1.47 | 1.59 |
| Sr7–Cl4 | 3.061 | 1 | 0.121 | 1.47 | 1.59 |
| Sr12–Cl1 | 3.063 | 1 | 0.115 | 1.47 | 1.59 |
| Sr10–Cl3 | 3.065 | 1 | 0.120 | 1.47 | 1.59 |
| Sr1–Cl2 | 3.075 | 1 | 0.113 | 1.48 | 1.60 |
| Sr1–Cl11 | 3.080 | 1 | 0.111 | 1.48 | 1.60 |
| Sr11–Cl3 | 3.081 | 1 | 0.112 | 1.48 | 1.60 |
| Sr2–Cl4 | 3.085 | 1 | 0.111 | 1.48 | 1.60 |
| Sr12–Cl8 | 3.091 | 1 | 0.109 | 1.48 | 1.61 |
| Sr11–Cl6 | 3.093 | 1 | 0.108 | 1.48 | 1.61 |
| Sr21–Cl10 | 3.093 | 1 | 0.107 | 1.48 | 1.61 |
| Sr22–Cl12 | 3.093 | 1 | 0.108 | 1.48 | 1.61 |
| Sr22–Cl5 | 3.093 | 1 | 0.107 | 1.48 | 1.61 |
| Sr2–Cl9 | 3.094 | 1 | 0.108 | 1.49 | 1.61 |
| Sr21–Cl7 | 3.098 | 1 | 0.106 | 1.49 | 1.61 |
| Sr29–Cl11 | 3.105 | 1 | 0.111 | 1.49 | 1.61 |
| Sr18–Cl8 | 3.109 | 1 | 0.110 | 1.49 | 1.62 |
| Sr27–Cl10 | 3.120 | 1 | 0.107 | 1.50 | 1.62 |
| Sr20–Cl7 | 3.121 | 1 | 0.107 | 1.50 | 1.62 |
| Sr20–Cl5 | 3.122 | 1 | 0.106 | 1.50 | 1.62 |
| Sr17–Cl6 | 3.123 | 1 | 0.105 | 1.50 | 1.62 |
| Sr30–Cl9 | 3.125 | 1 | 0.105 | 1.50 | 1.62 |
| Sr27–Cl12 | 3.127 | 1 | 0.105 | 1.50 | 1.63 |
| Sr28–Cl12 | 3.129 | 1 | 0.103 | 1.50 | 1.63 |
| Sr19–Cl5 | 3.130 | 1 | 0.103 | 1.50 | 1.63 |
| Sr28–Cl10 | 3.130 | 1 | 0.103 | 1.50 | 1.63 |
| Sr19–Cl7 | 3.132 | 1 | 0.103 | 1.50 | 1.63 |
| Sr17–Cl8 | 3.148 | 1 | 0.100 | 1.51 | 1.64 |
| Sr30–Cl11 | 3.153 | 1 | 0.099 | 1.51 | 1.64 |
| Sr18–Cl6 | 3.164 | 1 | 0.098 | 1.52 | 1.65 |
| Sr29–Cl9 | 3.168 | 1 | 0.097 | 1.52 | 1.65 |
| Sr8–Cl4 | 3.229 | 1 | 0.085 | 1.55 | 1.68 |
| Sr9–Cl3 | 3.243 | 1 | 0.083 | 1.56 | 1.69 |
| Sr1–Cl9 | 3.249 | 1 | 0.081 | 1.53 | 1.72 |
| Sr21–Cl12 | 3.249 | 1 | 0.080 | 1.53 | 1.72 |
| Sr22–Cl7 | 3.249 | 1 | 0.080 | 1.53 | 1.72 |
| Sr21–Cl5 | 3.260 | 1 | 0.078 | 1.53 | 1.73 |
| Sr22–Cl10 | 3.261 | 1 | 0.078 | 1.53 | 1.73 |
| Sr12–Cl6 | 3.268 | 1 | 0.077 | 1.54 | 1.73 |
| Sr9–Cl1 | 3.272 | 1 | 0.078 | 1.57 | 1.70 |
| Sr8–Cl2 | 3.283 | 1 | 0.077 | 1.58 | 1.71 |
| Sr2–Cl2 | 3.288 | 1 | 0.075 | 1.55 | 1.74 |
| Sr11–Cl1 | 3.312 | 1 | 0.071 | 1.56 | 1.76 |
| Sr11–Cl8 | 3.406 | 1 | 0.058 | 1.60 | 1.81 |
| Sr2–Cl11 | 3.427 | 1 | 0.056 | 1.61 | 1.82 |
| Sr12–Cl3 | 3.521 | 1 | 0.047 | 1.65 | 1.87 |
| Sr1–Cl4 | 3.554 | 1 | 0.045 | 1.67 | 1.88 |
| Sr6–Sr7 | 3.494 | 1 | 0.047 | 1.75 | 1.75 |
| Sr10–Sr3 | 3.494 | 1 | 0.047 | 1.75 | 1.75 |
| Sr5–Sr9 | 3.599 | 1 | 0.044 | 1.80 | 1.80 |
| Sr4–Sr8 | 3.600 | 1 | 0.044 | 1.80 | 1.80 |
| Sr24–Sr28 | 3.632 | 1 | 0.045 | 1.82 | 1.82 |
| Sr15–Sr19 | 3.641 | 1 | 0.045 | 1.82 | 1.82 |
| Sr23–Sr30 | 3.658 | 1 | 0.045 | 1.83 | 1.83 |
| Sr16–Sr17 | 3.660 | 1 | 0.045 | 1.83 | 1.83 |
| Sr14–Sr17 | 3.666 | 1 | 0.045 | 1.83 | 1.83 |
| Sr13–Sr19 | 3.667 | 1 | 0.045 | 1.83 | 1.83 |
| Sr25–Sr30 | 3.669 | 1 | 0.045 | 1.83 | 1.83 |
| Sr26–Sr28 | 3.669 | 1 | 0.045 | 1.83 | 1.83 |
| Sr16–Sr18 | 3.671 | 1 | 0.046 | 1.84 | 1.84 |
| Sr23–Sr29 | 3.671 | 1 | 0.046 | 1.84 | 1.84 |
| Sr25–Sr29 | 3.671 | 1 | 0.046 | 1.84 | 1.84 |
| Sr14–Sr18 | 3.673 | 1 | 0.046 | 1.84 | 1.84 |
| Sr26–Sr27 | 3.675 | 1 | 0.046 | 1.84 | 1.84 |
| Sr13–Sr20 | 3.676 | 1 | 0.046 | 1.84 | 1.84 |
| Sr15–Sr20 | 3.689 | 1 | 0.046 | 1.84 | 1.84 |
| Sr23–Sr27 | 3.690 | 1 | 0.040 | 1.84 | 1.84 |
| Sr13–Sr18 | 3.691 | 1 | 0.040 | 1.85 | 1.85 |
| Sr16–Sr20 | 3.691 | 1 | 0.039 | 1.85 | 1.85 |
| Sr4–Sr7 | 3.692 | 1 | 0.047 | 1.85 | 1.85 |
| Sr10–Sr5 | 3.692 | 1 | 0.047 | 1.85 | 1.85 |
| Sr24–Sr27 | 3.695 | 1 | 0.046 | 1.85 | 1.85 |
| Sr14–Sr20 | 3.697 | 1 | 0.039 | 1.85 | 1.85 |
| Sr26–Sr29 | 3.697 | 1 | 0.039 | 1.85 | 1.85 |
| Sr15–Sr18 | 3.699 | 1 | 0.039 | 1.85 | 1.85 |
| Sr25–Sr27 | 3.699 | 1 | 0.039 | 1.85 | 1.85 |
| Sr24–Sr29 | 3.707 | 1 | 0.039 | 1.85 | 1.85 |
| Sr7–Sr8 | 3.779 | 1 | 0.045 | 1.89 | 1.89 |
| Sr10–Sr9 | 3.782 | 1 | 0.045 | 1.89 | 1.89 |
| Sr27–Sr28 | 3.801 | 1 | 0.045 | 1.90 | 1.90 |
| Sr17–Sr18 | 3.803 | 1 | 0.045 | 1.90 | 1.90 |
| Sr19–Sr20 | 3.803 | 1 | 0.045 | 1.90 | 1.90 |
| Sr29–Sr30 | 3.804 | 2 | 0.045 | 1.90 | 1.90 |
| Sr17–Sr18 | 3.805 | 1 | 0.045 | 1.90 | 1.90 |
| Sr19–Sr20 | 3.808 | 1 | 0.045 | 1.90 | 1.90 |
| Sr27–Sr28 | 3.809 | 1 | 0.045 | 1.90 | 1.90 |
| Sr10–Sr9 | 3.834 | 1 | 0.044 | 1.92 | 1.92 |
| Sr7–Sr8 | 3.836 | 1 | 0.044 | 1.92 | 1.92 |
| Sr4–Sr9 | 3.884 | 1 | 0.037 | 1.94 | 1.94 |
| Sr5–Sr8 | 3.885 | 1 | 0.037 | 1.94 | 1.94 |
| Sr3–Sr9 | 3.896 | 1 | 0.045 | 1.95 | 1.95 |
| Sr6–Sr8 | 3.902 | 1 | 0.045 | 1.95 | 1.95 |
| Sr12–Sr4 | 3.907 | 1 | 0.040 | 1.95 | 1.95 |
| Sr1–Sr5 | 3.913 | 1 | 0.040 | 2.00 | 1.92 |
| Sr3–Sr8 | 3.925 | 1 | 0.034 | 1.96 | 1.96 |
| Sr6–Sr9 | 3.928 | 1 | 0.034 | 1.96 | 1.96 |
| Sr23–Sr25 | 3.930 | 1 | 0.049 | 1.97 | 1.97 |
| Sr14–Sr16 | 3.931 | 1 | 0.049 | 1.97 | 1.97 |
| Sr2–Sr7 | 3.954 | 1 | 0.038 | 1.98 | 1.98 |
| Sr13–Sr15 | 3.954 | 1 | 0.048 | 1.98 | 1.98 |
| Sr5–Sr7 | 3.956 | 1 | 0.036 | 1.98 | 1.98 |
| Sr10–Sr11 | 3.956 | 1 | 0.038 | 1.98 | 1.98 |
| Sr10–Sr4 | 3.959 | 1 | 0.036 | 1.98 | 1.98 |
| Sr24–Sr26 | 3.965 | 1 | 0.048 | 1.98 | 1.98 |
| Sr3–Sr7 | 4.043 | 1 | 0.036 | 2.02 | 2.02 |
| Sr10–Sr6 | 4.046 | 1 | 0.036 | 2.02 | 2.02 |
| Sr24–Sr30 | 4.122 | 1 | 0.036 | 2.06 | 2.06 |
| Sr15–Sr17 | 4.132 | 1 | 0.036 | 2.07 | 2.07 |
| Sr25–Sr28 | 4.156 | 1 | 0.037 | 2.08 | 2.08 |
| Sr23–Sr28 | 4.159 | 1 | 0.036 | 2.08 | 2.08 |
| Sr14–Sr19 | 4.160 | 1 | 0.037 | 2.08 | 2.08 |
| Sr16–Sr19 | 4.160 | 1 | 0.036 | 2.08 | 2.08 |
| Sr13–Sr17 | 4.165 | 1 | 0.036 | 2.08 | 2.08 |
| Sr26–Sr30 | 4.167 | 1 | 0.036 | 2.08 | 2.08 |
| Sr22–Sr23 | 4.169 | 1 | 0.026 | 2.08 | 2.08 |
| Sr16–Sr21 | 4.173 | 1 | 0.026 | 2.09 | 2.09 |
| Sr2–Sr5 | 4.184 | 1 | 0.045 | 2.09 | 2.09 |
| Sr14–Sr22 | 4.186 | 1 | 0.026 | 2.09 | 2.09 |
| Sr11–Sr4 | 4.189 | 1 | 0.044 | 2.09 | 2.09 |
| Sr21–Sr25 | 4.192 | 1 | 0.026 | 2.10 | 2.10 |
| Sr1–Sr30 | 4.196 | 1 | 0.035 | 2.14 | 2.06 |
| Sr21–Sr28 | 4.196 | 1 | 0.035 | 2.14 | 2.06 |
| Sr19–Sr22 | 4.198 | 1 | 0.035 | 2.06 | 2.14 |
| Sr12–Sr17 | 4.204 | 1 | 0.035 | 2.14 | 2.06 |
| Sr12–Sr15 | 4.209 | 1 | 0.048 | 2.10 | 2.10 |
| Sr1–Sr24 | 4.215 | 1 | 0.048 | 2.11 | 2.11 |
| Sr1–Sr26 | 4.221 | 1 | 0.025 | 2.11 | 2.11 |
| Sr2–Sr26 | 4.221 | 1 | 0.048 | 2.11 | 2.11 |
| Sr11–Sr13 | 4.223 | 1 | 0.048 | 2.11 | 2.11 |
| Sr19–Sr21 | 4.225 | 1 | 0.034 | 2.07 | 2.15 |
| Sr22–Sr28 | 4.227 | 1 | 0.034 | 2.16 | 2.07 |
| Sr12–Sr13 | 4.230 | 1 | 0.025 | 2.12 | 2.12 |
| Sr2–Sr24 | 4.252 | 1 | 0.026 | 2.13 | 2.13 |
| Sr16–Sr22 | 4.252 | 1 | 0.047 | 2.17 | 2.08 |
| Sr11–Sr15 | 4.253 | 1 | 0.025 | 2.13 | 2.13 |
| Sr21–Sr23 | 4.253 | 1 | 0.047 | 2.08 | 2.17 |
| Sr14–Sr21 | 4.257 | 1 | 0.047 | 2.17 | 2.09 |
| Sr11–Sr17 | 4.264 | 1 | 0.035 | 2.22 | 2.05 |
| Sr22–Sr25 | 4.265 | 1 | 0.047 | 2.09 | 2.18 |
| Sr2–Sr3 | 4.266 | 1 | 0.025 | 2.13 | 2.13 |
| Sr1–Sr3 | 4.272 | 1 | 0.045 | 2.22 | 2.05 |
| Sr2–Sr30 | 4.272 | 1 | 0.035 | 2.22 | 2.05 |
| Sr11–Sr6 | 4.278 | 1 | 0.025 | 2.14 | 2.14 |
| Sr12–Sr6 | 4.281 | 1 | 0.045 | 2.23 | 2.05 |
| Sr10–Sr12 | 4.323 | 1 | 0.037 | 2.03 | 2.29 |
| Sr1–Sr7 | 4.329 | 1 | 0.037 | 2.29 | 2.03 |
| Sr1–Sr8 | 4.357 | 1 | 0.042 | 2.31 | 2.05 |
| Sr12–Sr9 | 4.360 | 1 | 0.042 | 2.31 | 2.05 |
| Sr2–Sr29 | 4.386 | 1 | 0.044 | 2.37 | 2.02 |
| Sr11–Sr18 | 4.398 | 1 | 0.044 | 2.37 | 2.02 |

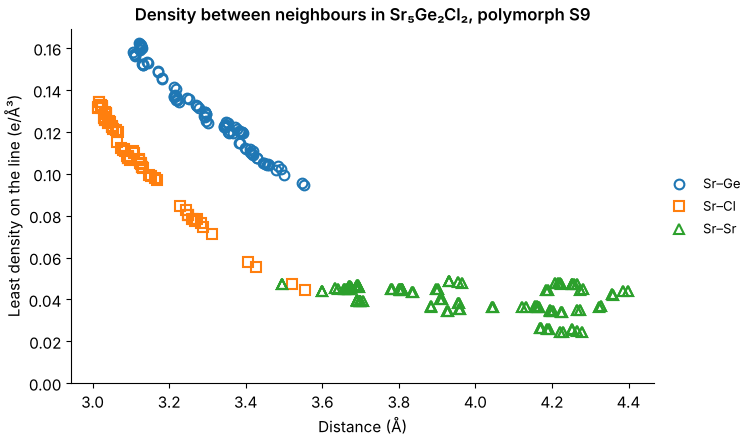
The least electron density on the straight line between each pair of neighbours, against their distance.

This is the density in e/Å³ along the densest contact of each pair of elements, against the share of the way from the first atom to the second.

| Share | Sr–Ge, 3.12 Å | Sr–Cl, 3.02 Å | Sr–Sr, 3.93 Å |
| --- | --- | --- | --- |
| 0.15 | 6.21 | 7.1 | 3.32 |
| 0.20 | 2.88 | 3.18 | 1.53 |
| 0.25 | 1.55 | 1.81 | 0.604 |
| 0.30 | 0.761 | 0.929 | 0.227 |
| 0.35 | 0.373 | 0.454 | 0.0997 |
| 0.40 | 0.213 | 0.232 | 0.0611 |
| 0.45 | 0.165 | 0.147 | 0.0507 |
| 0.50 | 0.17 | 0.138 | 0.0487 |
| 0.55 | 0.203 | 0.183 | 0.0508 |
| 0.60 | 0.261 | 0.287 | 0.0611 |
| 0.65 | 0.351 | 0.477 | 0.0997 |
| 0.70 | 0.5 | 0.798 | 0.227 |
| 0.75 | 0.85 | 1.28 | 0.604 |
| 0.80 | 2.22 | 1.83 | 1.53 |
| 0.85 | 9.25 | 2.72 | 3.32 |

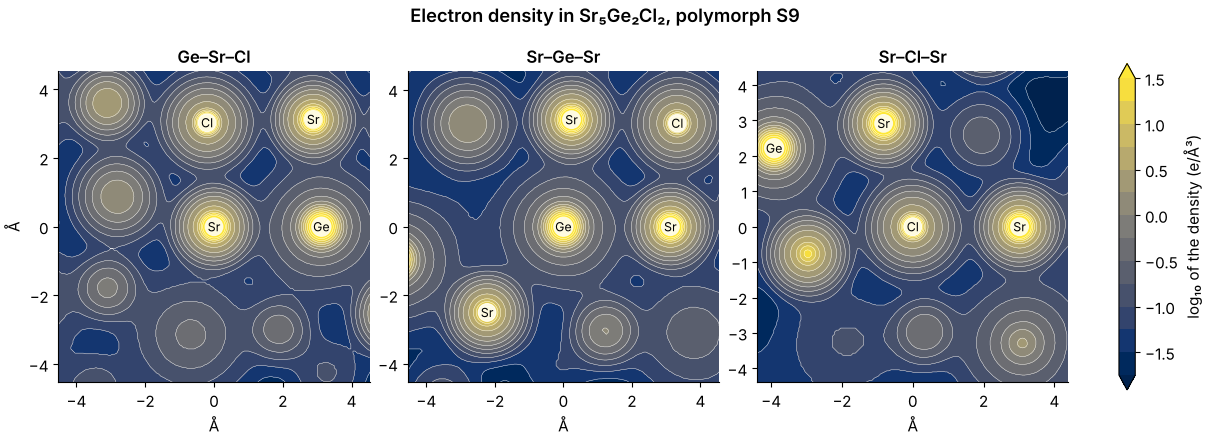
The density of all electrons in planes through Ge–Sr–Cl, Sr–Ge–Sr and Sr–Cl–Sr, with contours a quarter of a decade apart. Atoms within 0.35 Å of a plane are labelled.

The electron localisation function, ELF, is near 1 where electrons pair, 0.5 in a uniform gas, and near 0 between closed shells. It was found from the smooth valence orbitals on a grid of 48×54×150 points, so it is only qualitative near a nucleus, and means nothing inside the cores. These are its values along the same lines.

| Share | Sr–Ge | Sr–Cl | Sr–Sr |
| --- | --- | --- | --- |
| 0.25 | 0.86 | 0.88 | 0.73 |
| 0.30 | 0.71 | 0.83 | 0.32 |
| 0.35 | 0.37 | 0.61 | 0.07 |
| 0.40 | 0.13 | 0.23 | 0.05 |
| 0.45 | 0.13 | 0.07 | 0.07 |
| 0.50 | 0.30 | 0.08 | 0.10 |
| 0.55 | 0.55 | 0.32 | 0.08 |
| 0.60 | 0.65 | 0.66 | 0.05 |
| 0.65 | 0.59 | 0.81 | 0.07 |
| 0.70 | 0.44 | 0.86 | 0.32 |
| 0.75 | 0.35 | 0.87 | 0.73 |

| Pair | Mean ELF where the density is least |
| --- | --- |
| Sr–Ge | 0.16 |
| Sr–Cl | 0.05 |
| Sr–Sr | 0.06 |

Its maxima above 0.6 that lie over 0.45 Å from every nucleus mark bonding pairs, lone pairs, or the closed outer shell of an anion or a cation. One this close to a heavy atom can lie inside its core. In a void with almost no density the function is unreliable. Those over 0.5 Å beyond the nearest atom's covalent radius aren't listed. This is the highest beside each site.

| Nearest site | ELF | Fractional position | Distance (Å) | Next nearest | Its distance (Å) |
| --- | --- | --- | --- | --- | --- |
| Sr3 | 0.89 | 0.021 0.130 0.880 | 0.68 | Sr10 | 2.84 |
| Sr6 | 0.89 | 0.771 0.630 0.773 | 0.70 | Sr7 | 2.83 |
| Sr4 | 0.89 | 0.292 0.852 0.773 | 0.68 | Ge2 | 2.78 |
| Sr5 | 0.89 | 0.500 0.352 0.880 | 0.68 | Ge3 | 2.79 |
| Sr2 | 0.89 | 0.479 0.000 0.993 | 0.69 | Cl4 | 3.02 |
| Sr25 | 0.89 | 0.188 0.370 0.213 | 0.70 | Ge11 | 2.90 |
| Sr24 | 0.89 | 0.125 0.870 0.107 | 0.67 | Ge10 | 2.88 |
| Sr14 | 0.89 | 0.625 0.870 0.440 | 0.67 | Ge6 | 2.87 |
| Sr13 | 0.89 | 0.333 0.148 0.547 | 0.69 | Ge5 | 2.78 |
| Sr16 | 0.89 | 0.271 0.630 0.440 | 0.67 | Ge5 | 2.90 |
| Sr21 | 0.89 | 0.646 0.500 0.327 | 0.71 | Ge6 | 3.02 |
| Sr26 | 0.89 | 0.458 0.630 0.107 | 0.66 | Ge12 | 2.94 |
| Sr22 | 0.89 | 0.146 0.000 0.327 | 0.71 | Ge8 | 3.01 |
| Sr11 | 0.89 | 0.312 0.500 0.660 | 0.72 | Ge2 | 3.01 |
| Sr12 | 0.89 | 0.812 0.056 0.660 | 0.69 | Cl1 | 2.59 |
| Sr1 | 0.89 | 0.000 0.519 0.993 | 0.70 | Cl2 | 2.95 |
| Sr23 | 0.89 | 0.521 0.148 0.213 | 0.70 | Ge9 | 2.76 |
| Sr15 | 0.89 | 0.708 0.352 0.593 | 0.70 | Cl1 | 2.46 |
| Sr10 | 0.89 | 0.188 0.241 0.773 | 0.70 | Cl3 | 2.42 |
| Sr8 | 0.89 | 0.104 0.685 0.847 | 0.68 | Ge1 | 2.83 |
| Sr7 | 0.89 | 0.604 0.741 0.880 | 0.69 | Cl4 | 2.41 |
| Sr9 | 0.89 | 0.667 0.185 0.807 | 0.65 | Ge4 | 2.91 |
| Sr17 | 0.89 | 0.938 0.796 0.500 | 0.70 | Ge8 | 2.95 |
| Sr19 | 0.89 | 0.896 0.204 0.447 | 0.71 | Cl7 | 2.52 |
| Sr30 | 0.89 | 0.750 0.296 0.113 | 0.70 | Cl9 | 2.50 |
| Sr28 | 0.89 | 0.896 0.704 0.207 | 0.72 | Cl12 | 2.50 |
| Sr18 | 0.89 | 0.438 0.778 0.560 | 0.70 | Cl6 | 2.47 |
| Sr29 | 0.89 | 0.354 0.278 0.093 | 0.69 | Cl9 | 2.49 |
| Sr27 | 0.89 | 0.292 0.722 0.227 | 0.67 | Cl12 | 2.48 |
| Sr20 | 0.89 | 0.438 0.222 0.467 | 0.68 | Ge7 | 2.95 |
| Cl12 | 0.88 | 0.083 0.759 0.300 | 0.78 | Sr22 | 2.32 |
| Cl7 | 0.88 | 0.708 0.259 0.353 | 0.78 | Sr21 | 2.32 |
| Cl8 | 0.88 | 0.833 0.759 0.633 | 0.78 | Sr12 | 2.31 |
| Cl11 | 0.88 | 0.958 0.259 0.020 | 0.78 | Sr1 | 2.31 |
| Cl5 | 0.88 | 0.104 0.241 0.353 | 0.82 | Sr22 | 2.28 |
| Cl3 | 0.88 | 0.271 0.259 0.687 | 0.77 | Sr11 | 2.33 |
| Cl10 | 0.88 | 0.688 0.741 0.300 | 0.83 | Sr21 | 2.28 |
| Cl4 | 0.88 | 0.521 0.759 0.967 | 0.79 | Sr2 | 2.32 |
| Cl2 | 0.88 | 0.979 0.852 0.993 | 0.78 | Sr24 | 2.27 |
| Cl1 | 0.88 | 0.812 0.370 0.660 | 0.81 | Sr15 | 2.28 |
| Cl9 | 0.88 | 0.604 0.259 0.033 | 0.77 | Sr2 | 2.52 |
| Cl6 | 0.88 | 0.188 0.759 0.620 | 0.76 | Sr11 | 2.52 |
| Ge6 | 0.78 | 0.708 0.407 0.467 | 1.44 | Sr19 | 2.37 |
| Ge11 | 0.78 | 0.083 0.907 0.180 | 1.49 | Sr24 | 2.39 |
| Ge9 | 0.78 | 0.562 0.593 0.180 | 1.45 | Sr27 | 2.40 |
| Ge5 | 0.78 | 0.229 0.593 0.513 | 1.43 | Sr17 | 2.40 |
| Ge12 | 0.78 | 0.562 0.093 0.140 | 1.44 | Sr30 | 2.40 |
| Ge8 | 0.78 | 0.229 0.093 0.473 | 1.46 | Sr13 | 2.38 |
| Ge10 | 0.78 | 0.062 0.407 0.133 | 1.43 | Sr30 | 2.36 |
| Ge7 | 0.78 | 0.729 0.907 0.513 | 1.47 | Sr17 | 2.35 |
| Ge2 | 0.78 | 0.396 0.407 0.800 | 1.42 | Sr10 | 2.32 |
| Ge3 | 0.78 | 0.375 0.907 0.847 | 1.48 | Sr4 | 2.37 |
| Ge4 | 0.78 | 0.917 0.889 0.840 | 1.50 | Sr7 | 2.35 |
| Ge1 | 0.78 | 0.875 0.407 0.807 | 1.59 | Sr10 | 2.34 |

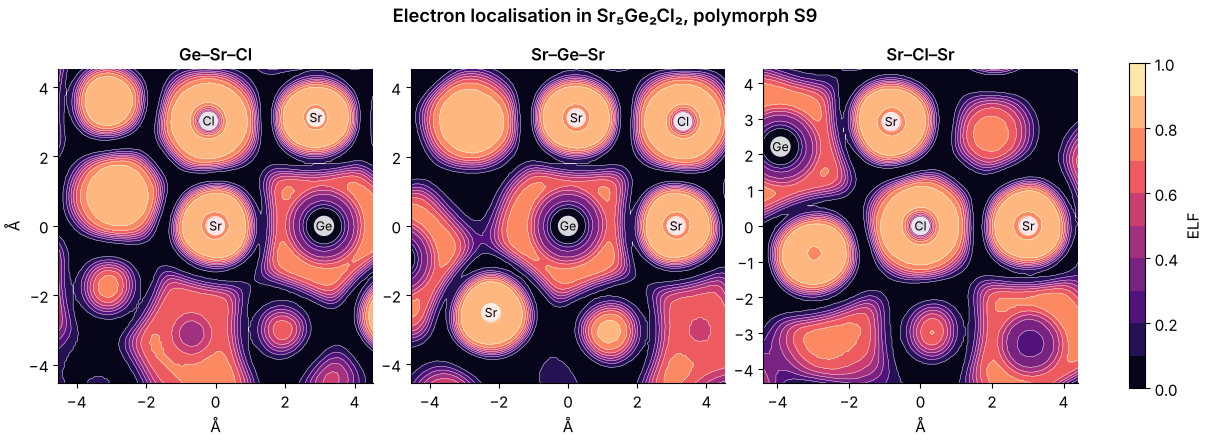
The electron localisation function of the valence electrons in planes through Ge–Sr–Cl, Sr–Ge–Sr and Sr–Cl–Sr. Atoms within 0.35 Å of a plane are labelled, and values inside their cores mean nothing. Any specks or ragged edges where the density is low are numerical noise.

VASP averages an electron's electrostatic energy in the smooth density over a small sphere round each nucleus. Between atoms of one element, a lower energy tends to bind the core electrons more tightly. It isn't a core level, which also feels exchange and correlation, and the true shape of the atom's own shells inside its sphere. So calculated core levels can split by more or less. These are VASP's values in eV, with the atoms in order of atomic number.

```
 average (electrostatic) potential at core
       1-152.1068       2-152.1071       3-151.9735       4-151.9647       5-152.1126
       6-152.0923       7-152.1201       8-152.0633       9-152.1089      10-152.1153
      11-152.0610      12-152.1217      13 -33.6496      14 -33.6353      15 -33.6342
      16 -33.6478      17 -33.6984      18 -33.6891      19 -33.6902      20 -33.6859
      21 -33.6869      22 -33.6909      23 -33.6895      24 -33.6999      25 -63.0492
      26 -63.0741      27 -62.6288      28 -62.5806      29 -62.5791      30 -62.6307
      31 -62.2921      32 -62.5106      33 -62.5091      34 -62.2942      35 -63.0776
      36 -63.0459      37 -62.6448      38 -62.6470      39 -62.6773      40 -62.6653
      41 -62.3561      42 -62.5446      43 -62.3511      44 -62.5321      45 -63.0038
      46 -63.0044      47 -62.6688      48 -62.6835      49 -62.6500      50 -62.6454
      51 -62.5318      52 -62.3564      53 -62.5437      54 -62.3608
```

| Site | Energy at the core (eV) | Below the element's mean (eV) | Madelung potential of the Bader charges (V) | Of the nominal charges (V) |
| --- | --- | --- | --- | --- |
| Sr1 | -63.049 | +0.41 | -10.64 | -14.45 |
| Sr2 | -63.074 | +0.44 | -10.65 | -14.45 |
| Sr3 | -62.629 | -0.01 | -10.33 | -15.54 |
| Sr4 | -62.581 | -0.06 | -10.19 | -15.50 |
| Sr5 | -62.579 | -0.06 | -10.19 | -15.49 |
| Sr6 | -62.631 | -0.01 | -10.33 | -15.54 |
| Sr7 | -62.292 | -0.35 | -10.62 | -16.64 |
| Sr8 | -62.511 | -0.13 | -10.55 | -16.49 |
| Sr9 | -62.509 | -0.13 | -10.55 | -16.49 |
| Sr10 | -62.294 | -0.34 | -10.61 | -16.62 |
| Sr11 | -63.078 | +0.44 | -10.64 | -14.43 |
| Sr12 | -63.046 | +0.41 | -10.64 | -14.45 |
| Sr13 | -62.645 | +0.01 | -10.16 | -15.45 |
| Sr14 | -62.647 | +0.01 | -10.17 | -15.56 |
| Sr15 | -62.677 | +0.04 | -10.10 | -15.34 |
| Sr16 | -62.665 | +0.03 | -10.14 | -15.47 |
| Sr17 | -62.356 | -0.28 | -10.88 | -17.00 |
| Sr18 | -62.545 | -0.09 | -10.44 | -16.36 |
| Sr19 | -62.351 | -0.29 | -10.92 | -17.10 |
| Sr20 | -62.532 | -0.11 | -10.56 | -16.54 |
| Sr21 | -63.004 | +0.37 | -10.89 | -14.84 |
| Sr22 | -63.004 | +0.37 | -10.89 | -14.84 |
| Sr23 | -62.669 | +0.03 | -10.13 | -15.46 |
| Sr24 | -62.684 | +0.05 | -10.10 | -15.33 |
| Sr25 | -62.650 | +0.01 | -10.17 | -15.54 |
| Sr26 | -62.645 | +0.01 | -10.17 | -15.46 |
| Sr27 | -62.532 | -0.11 | -10.56 | -16.54 |
| Sr28 | -62.356 | -0.28 | -10.89 | -17.06 |
| Sr29 | -62.544 | -0.09 | -10.45 | -16.36 |
| Sr30 | -62.361 | -0.28 | -10.85 | -16.96 |
| Ge1 | -33.650 | -0.03 | +16.95 | +26.99 |
| Ge2 | -33.635 | -0.04 | +16.95 | +27.06 |
| Ge3 | -33.634 | -0.04 | +16.94 | +27.05 |
| Ge4 | -33.648 | -0.03 | +16.94 | +26.98 |
| Ge5 | -33.698 | +0.02 | +16.94 | +26.96 |
| Ge6 | -33.689 | +0.01 | +16.88 | +26.87 |
| Ge7 | -33.690 | +0.02 | +16.99 | +27.05 |
| Ge8 | -33.686 | +0.01 | +16.88 | +26.88 |
| Ge9 | -33.687 | +0.01 | +16.89 | +26.90 |
| Ge10 | -33.691 | +0.02 | +16.99 | +27.06 |
| Ge11 | -33.690 | +0.01 | +16.88 | +26.87 |
| Ge12 | -33.700 | +0.03 | +16.94 | +26.96 |
| Cl1 | -152.107 | +0.03 | +8.96 | +12.12 |
| Cl2 | -152.107 | +0.03 | +8.96 | +12.11 |
| Cl3 | -151.974 | -0.11 | +8.77 | +11.86 |
| Cl4 | -151.965 | -0.11 | +8.75 | +11.82 |
| Cl5 | -152.113 | +0.03 | +8.87 | +11.88 |
| Cl6 | -152.092 | +0.01 | +8.87 | +12.00 |
| Cl7 | -152.120 | +0.04 | +8.87 | +11.90 |
| Cl8 | -152.063 | -0.02 | +8.87 | +11.96 |
| Cl9 | -152.109 | +0.03 | +8.90 | +12.03 |
| Cl10 | -152.115 | +0.04 | +8.87 | +11.90 |
| Cl11 | -152.061 | -0.02 | +8.87 | +11.95 |
| Cl12 | -152.122 | +0.04 | +8.88 | +11.91 |

The Madelung potentials are Ewald sums over point charges at the other nuclei. A higher one binds electrons more tightly, but it leaves out the atom's own charge and the shapes of its neighbours, so it need not follow small shifts. Their energy, E = ½ Σ qV, is -9.36 eV per atom with the Bader charges and -22.08 with the nominal ones.

## Thermal expansion and heat capacity of polymorph S9

The phonons here are calculated in the learned interatomic potential that was used for the structure search.

A harmonic crystal doesn't expand. A real one does because its frequencies change with strain, so that straining it can lower the phonons' free energy at the cost of some elastic energy. Two routes are taken. The first expands to first order about the static structure, which gives every direction. The second finds the least of the free energy over several volumes, which also gives the bulk modulus against temperature, but it keeps the static shape of the cell at each volume. Neither includes the change of frequency that the phonons' own amplitudes bring.

### Polymorph S9

The structure (P1, 54 atoms) was taken from DFT and relaxed again in the learned potential, since phonons need a structure at rest in the forces that are used. Its volume went from 31.048 to 30.848 Å³ per atom, a change of −0.6%, and the furthest that an atom moved within the cell was 0.060 Å. The conventional cell is then a = 7.507, b = 9.040 and c = 24.767 Å, with α = 90.0°, β = 82.3° and γ = 90.0°.

The force constants come from moving each of the 54 atoms of the primitive cell by ±0.02 Å along three axes, in a supercell of 1296 atoms whose shortest repeat is 36.0 Å. On a mesh of 10×8×4 wave vectors, which avoids Γ, the frequencies reach 6.05 THz and average 3.38 THz. The lowest is 0.21 THz, so none is imaginary.

The mesh's modes are spread as follows, per atom of the crystal. Each mode is divided among the elements by their shares of its kinetic energy.

| Frequency (THz) | All | Cl | Ge | Sr |
| --- | --- | --- | --- | --- |
| 0.20 to 0.40 | 0.0021 | 0.0002 | 0.0004 | 0.0014 |
| 0.40 to 0.61 | 0.0068 | 0.0007 | 0.0012 | 0.0048 |
| 0.61 to 0.81 | 0.0339 | 0.0023 | 0.0049 | 0.0267 |
| 0.81 to 1.01 | 0.0407 | 0.0033 | 0.0061 | 0.0313 |
| 1.01 to 1.21 | 0.0495 | 0.0070 | 0.0062 | 0.0364 |
| 1.21 to 1.41 | 0.0647 | 0.0117 | 0.0065 | 0.0466 |
| 1.41 to 1.61 | 0.0910 | 0.0106 | 0.0094 | 0.0710 |
| 1.61 to 1.82 | 0.0924 | 0.0132 | 0.0099 | 0.0693 |
| 1.82 to 2.02 | 0.0975 | 0.0141 | 0.0108 | 0.0725 |
| 2.02 to 2.22 | 0.1323 | 0.0195 | 0.0140 | 0.0988 |
| 2.22 to 2.42 | 0.1310 | 0.0185 | 0.0175 | 0.0950 |
| 2.42 to 2.62 | 0.1650 | 0.0238 | 0.0270 | 0.1142 |
| 2.62 to 2.82 | 0.1588 | 0.0244 | 0.0306 | 0.1039 |
| 2.82 to 3.03 | 0.1659 | 0.0258 | 0.0355 | 0.1046 |
| 3.03 to 3.23 | 0.1556 | 0.0216 | 0.0373 | 0.0967 |
| 3.23 to 3.43 | 0.1622 | 0.0262 | 0.0431 | 0.0929 |
| 3.43 to 3.63 | 0.1531 | 0.0243 | 0.0465 | 0.0823 |
| 3.63 to 3.83 | 0.1443 | 0.0189 | 0.0452 | 0.0802 |
| 3.83 to 4.04 | 0.1300 | 0.0155 | 0.0488 | 0.0657 |
| 4.04 to 4.24 | 0.1473 | 0.0332 | 0.0457 | 0.0684 |
| 4.24 to 4.44 | 0.1230 | 0.0335 | 0.0381 | 0.0514 |
| 4.44 to 4.64 | 0.1542 | 0.0533 | 0.0515 | 0.0493 |
| 4.64 to 4.84 | 0.1821 | 0.0533 | 0.0594 | 0.0693 |
| 4.84 to 5.04 | 0.1242 | 0.0425 | 0.0331 | 0.0486 |
| 5.04 to 5.25 | 0.0902 | 0.0328 | 0.0183 | 0.0390 |
| 5.25 to 5.45 | 0.0596 | 0.0265 | 0.0096 | 0.0235 |
| 5.45 to 5.65 | 0.0530 | 0.0379 | 0.0052 | 0.0099 |
| 5.65 to 5.85 | 0.0828 | 0.0680 | 0.0038 | 0.0110 |
| 5.85 to 6.05 | 0.0069 | 0.0042 | 0.0007 | 0.0021 |

#### Heat capacity and entropy

With x = hν/kT, a mode adds k·x²eˣ/(eˣ − 1)² to the heat capacity, k[x/(eˣ − 1) − ln(1 − e⁻ˣ)] to the entropy, and hν/2 + kT ln(1 − e⁻ˣ) to the free energy. These are averaged over the mesh, and given per atom. The mean square frequency is 13.04 THz², which corresponds to a Debye temperature of (h/k)·√(5⟨ν²⟩/3) = 224 K.

| T (K) | Free energy (meV) | Energy (meV) | Entropy (k) | Cv (k) | Cv (J/(g K)) |
| --- | --- | --- | --- | --- | --- |
| 0 | 20.97 | 20.97 | 0.0000 | 0.0000 | 0.0000 |
| 30 | 20.75 | 21.51 | 0.2939 | 0.6577 | 0.0752 |
| 40 | 20.39 | 22.25 | 0.5382 | 1.0569 | 0.1209 |
| 50 | 19.81 | 23.32 | 0.8136 | 1.4149 | 0.1618 |
| 75 | 17.29 | 27.10 | 1.5178 | 2.0406 | 0.2334 |
| 100 | 13.32 | 31.91 | 2.1567 | 2.3838 | 0.2726 |
| 125 | 8.06 | 37.27 | 2.7115 | 2.5783 | 0.2949 |
| 150 | 1.69 | 42.96 | 3.1928 | 2.6957 | 0.3083 |
| 200 | −13.85 | 54.88 | 3.9879 | 2.8219 | 0.3228 |
| 250 | −32.45 | 67.19 | 4.6250 | 2.8839 | 0.3298 |
| 300 | −53.55 | 79.70 | 5.1542 | 2.9185 | 0.3338 |
| 350 | −76.75 | 92.32 | 5.6058 | 2.9398 | 0.3362 |
| 400 | −101.77 | 105.02 | 5.9993 | 2.9537 | 0.3378 |
| 450 | −128.39 | 117.77 | 6.3478 | 2.9633 | 0.3389 |
| 500 | −156.42 | 130.55 | 6.6604 | 2.9702 | 0.3397 |
| 600 | −216.22 | 156.19 | 7.2028 | 2.9793 | 0.3407 |
| 700 | −280.32 | 181.89 | 7.6625 | 2.9847 | 0.3414 |
| 800 | −348.11 | 207.62 | 8.0613 | 2.9883 | 0.3418 |
| 900 | −419.12 | 233.39 | 8.4134 | 2.9908 | 0.3421 |
| 1000 | −493.01 | 259.17 | 8.7286 | 2.9925 | 0.3423 |

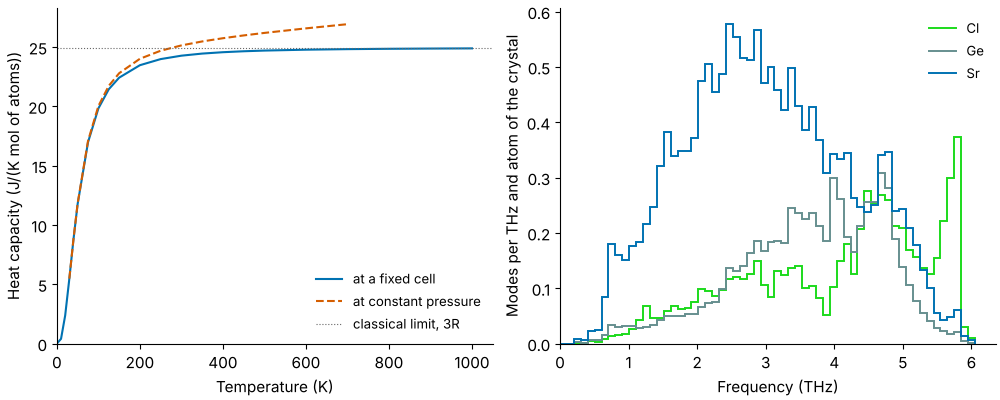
The lattice's heat capacity in S9 (left), and the density of the phonons from which it comes, divided among the elements by their shares of each mode's kinetic energy (right). The curve at constant pressure ends before the strain from warming passes 1.7% in the mean or 3% in one direction.

#### Stiffness

The cell was strained by ±0.6% in each of the six Voigt directions, with shears as engineering strains, and its atoms were relaxed each time. x, y and z are the Cartesian axes in which the conventional cell's unit vectors are a = (−1.000, 0.000, 0.000), b = (0.000, −1.000, 0.000), c = (−0.133, 0.000, 0.991). Stresses are in GPa, and positive in tension.

| Strain | xx | yy | zz | yz | xz | xy | Energy (meV/atom) | Largest shift (Å) |
| --- | --- | --- | --- | --- | --- | --- | --- | --- |
| +xx | 0.208 | 0.092 | 0.146 | 0.000 | −0.010 | 0.000 | 0.121 | 0.019 |
| −xx | −0.217 | −0.094 | −0.150 | 0.000 | 0.013 | 0.000 | 0.124 | 0.019 |
| +yy | 0.089 | 0.493 | 0.118 | 0.000 | 0.003 | 0.000 | 0.287 | 0.007 |
| −yy | −0.096 | −0.519 | −0.122 | 0.000 | −0.005 | 0.000 | 0.297 | 0.006 |
| +zz | 0.141 | 0.119 | 0.397 | 0.000 | −0.026 | 0.000 | 0.231 | 0.032 |
| −zz | −0.153 | −0.121 | −0.413 | 0.000 | 0.018 | 0.000 | 0.237 | 0.027 |
| +yz | −0.003 | 0.000 | −0.004 | 0.154 | −0.002 | −0.001 | 0.089 | 0.036 |
| −yz | −0.003 | 0.000 | −0.004 | −0.154 | −0.002 | 0.001 | 0.089 | 0.036 |
| +xz | −0.015 | 0.006 | −0.028 | 0.000 | 0.049 | 0.000 | 0.029 | 0.044 |
| −xz | 0.009 | −0.002 | 0.015 | 0.000 | −0.056 | 0.000 | 0.032 | 0.039 |
| +xy | −0.002 | −0.001 | −0.001 | −0.001 | −0.001 | 0.134 | 0.078 | 0.012 |
| −xy | −0.002 | −0.001 | −0.001 | 0.001 | −0.001 | −0.134 | 0.078 | 0.012 |

Each column of the stiffness is the difference between two such stresses over 0.012. So C₁₁ = (0.208 − (−0.217))/0.012 = 35.4 GPa. Making the matrix symmetric and giving it the relaxed structure's symmetry changes no entry by more than 0.1 GPa.

| C (GPa) | xx | yy | zz | yz | xz | xy |
| --- | --- | --- | --- | --- | --- | --- |
| xx | 35.4 | 15.5 | 24.6 | 0.0 | −1.9 | 0.0 |
| yy | 15.5 | 84.3 | 20.0 | 0.0 | 0.6 | 0.0 |
| zz | 24.6 | 20.0 | 67.5 | 0.0 | −3.6 | 0.0 |
| yz | 0.0 | 0.0 | 0.0 | 25.7 | 0.0 | −0.1 |
| xz | −1.9 | 0.6 | −3.6 | 0.0 | 8.8 | 0.0 |
| xy | 0.0 | 0.0 | 0.0 | −0.1 | 0.0 | 22.3 |

Its least eigenvalue is 8.5 GPa, so it resists every strain. Its inverse is the compliance S, and one over the sum of S's upper left nine entries is the static bulk modulus under even pressure, 29.5 GPa.

#### Grüneisen parameters

The force constants were calculated again in each of the twelve strained cells. A mode with eigenvector e and angular frequency ω then has γᵢ = −⟨e|∂D/∂εᵢ|e⟩/(2ω²) = −∂ln ω/∂εᵢ, where D is the dynamical matrix, and its volume parameter is the mean of γ along x, y and z. The optical modes at Γ are these. Each tensor is given the relaxed structure's symmetry, since a supercell can have less. Modes within 0.005 THz share their mean. No separate long-range electric term is added to the phonons, so the splitting of longitudinal from transverse optical modes is missing at Γ and rough near it.

| Mode | THz | Mostly | γ xx | γ yy | γ zz | γ volume |
| --- | --- | --- | --- | --- | --- | --- |
| 4 | 0.45 | Sr 70% | 16.27 | −6.83 | 30.28 | 13.24 |
| 5 | 0.63 | Sr 81% | 7.36 | −3.21 | 13.00 | 5.72 |
| 6 | 0.76 | Sr 68% | 5.20 | −1.89 | 7.93 | 3.75 |
| 7 | 0.78 | Sr 77% | 5.11 | −1.83 | 7.02 | 3.43 |
| 8 | 1.04 | Sr 74% | 1.14 | 1.39 | 1.62 | 1.38 |
| 9 | 1.05 | Sr 73% | 1.04 | 1.94 | 2.07 | 1.68 |
| 10 | 1.13 | Sr 76% | 1.75 | 0.42 | 6.26 | 2.81 |
| 11 | 1.22 | Sr 66% | 4.86 | 0.26 | 7.94 | 4.35 |
| 12 | 1.34 | Sr 91% | 0.18 | 2.71 | 1.91 | 1.60 |
| 13 | 1.51 | Sr 82% | 2.66 | −0.19 | 4.66 | 2.38 |
| 14 | 1.55 | Sr 71% | 3.90 | 0.35 | 4.17 | 2.81 |
| 15 | 1.56 | Sr 75% | 2.71 | 1.15 | 3.92 | 2.60 |
| 16 | 1.59 | Sr 71% | 3.71 | 0.17 | 5.52 | 3.13 |
| 17 | 1.62 | Sr 75% | 3.31 | 0.59 | 4.88 | 2.93 |
| 18 | 1.64 | Sr 78% | 2.24 | 1.55 | 2.57 | 2.12 |
| 19 | 1.74 | Sr 80% | 1.58 | 1.43 | 2.68 | 1.89 |
| 20 | 1.74 | Sr 73% | 1.58 | 1.43 | 2.68 | 1.89 |
| 21 | 1.75 | Sr 82% | 2.67 | 1.89 | 4.04 | 2.86 |
| 22 | 1.78 | Sr 86% | 2.14 | 1.04 | 3.52 | 2.23 |
| 23 | 1.83 | Sr 75% | 1.23 | 1.62 | 3.32 | 2.06 |
| 24 | 1.86 | Sr 86% | 1.93 | 1.39 | 3.19 | 2.17 |
| 25 | 1.97 | Sr 79% | 1.59 | 1.19 | 3.13 | 1.97 |
| 26 | 1.97 | Sr 77% | 1.59 | 1.19 | 3.13 | 1.97 |
| 27 | 2.03 | Sr 65% | 1.84 | 1.05 | 3.06 | 1.98 |
| 28 | 2.03 | Sr 67% | 1.84 | 1.05 | 3.06 | 1.98 |
| 29 | 2.07 | Sr 88% | 1.14 | 1.91 | 3.40 | 2.15 |
| 30 | 2.12 | Sr 73% | 2.01 | 1.76 | 3.44 | 2.40 |
| 31 | 2.14 | Sr 70% | 1.40 | 1.02 | 2.48 | 1.63 |
| 32 | 2.16 | Sr 82% | 0.59 | 1.75 | 2.04 | 1.46 |
| 33 | 2.19 | Sr 65% | 1.21 | 0.90 | 2.83 | 1.65 |
| 34 | 2.25 | Sr 84% | 1.63 | 2.00 | 2.69 | 2.11 |
| 35 | 2.26 | Sr 70% | 1.41 | 1.36 | 2.59 | 1.79 |
| 36 | 2.34 | Sr 76% | 1.22 | 1.88 | 3.10 | 2.07 |
| 37 | 2.37 | Sr 60% | 1.75 | 0.72 | 4.23 | 2.24 |
| 38 | 2.39 | Sr 66% | 1.99 | 1.21 | 3.24 | 2.15 |
| 39 | 2.41 | Sr 73% | 1.10 | 0.60 | 1.92 | 1.21 |
| 40 | 2.43 | Sr 75% | 1.36 | 1.88 | 1.48 | 1.57 |
| 41 | 2.45 | Sr 82% | 1.09 | 2.28 | 0.75 | 1.37 |
| 42 | 2.47 | Sr 64% | 1.30 | 1.90 | 0.99 | 1.40 |
| 43 | 2.47 | Sr 85% | 1.30 | 1.90 | 0.99 | 1.40 |
| 44 | 2.47 | Sr 77% | 1.30 | 1.90 | 0.99 | 1.40 |
| 45 | 2.49 | Sr 79% | 1.26 | 2.00 | 0.97 | 1.41 |
| 46 | 2.52 | Sr 77% | 1.32 | 1.73 | 1.01 | 1.35 |
| 47 | 2.57 | Sr 68% | 1.06 | 1.21 | 1.56 | 1.28 |
| 48 | 2.57 | Sr 62% | 1.06 | 1.21 | 1.56 | 1.28 |
| 49 | 2.58 | Sr 65% | 1.11 | 1.63 | 1.25 | 1.33 |
| 50 | 2.61 | Sr 68% | 1.20 | 2.26 | 2.14 | 1.87 |
| 51 | 2.63 | Sr 73% | 0.98 | 1.70 | 1.12 | 1.26 |
| 52 | 2.67 | Sr 72% | 1.24 | 2.77 | 1.32 | 1.78 |
| 53 | 2.71 | Sr 64% | 0.98 | 2.01 | 1.34 | 1.44 |
| 54 | 2.74 | Sr 52% | 1.39 | 1.52 | 1.20 | 1.37 |
| 55 | 2.77 | Sr 68% | 0.82 | 1.22 | 1.54 | 1.19 |
| 56 | 2.78 | Sr 77% | 1.34 | 2.58 | 1.31 | 1.74 |
| 57 | 2.78 | Ge 50% | 1.34 | 2.58 | 1.31 | 1.74 |
| 58 | 2.79 | Sr 55% | 1.08 | 1.06 | 2.44 | 1.53 |
| 59 | 2.81 | Sr 59% | 1.27 | 1.70 | 1.07 | 1.35 |
| 60 | 2.82 | Sr 52% | 1.38 | 2.57 | 1.28 | 1.74 |
| 61 | 2.83 | Ge 40% | 1.09 | 1.86 | 1.25 | 1.40 |
| 62 | 2.88 | Sr 68% | 1.33 | 2.56 | 1.42 | 1.77 |
| 63 | 2.88 | Sr 73% | 1.63 | 0.87 | 3.13 | 1.88 |
| 64 | 2.92 | Sr 74% | 1.30 | 0.83 | 2.28 | 1.47 |
| 65 | 2.92 | Sr 56% | 1.75 | 0.41 | 4.47 | 2.21 |
| 66 | 2.98 | Sr 67% | 1.32 | 1.72 | 1.51 | 1.52 |
| 67 | 3.01 | Sr 74% | 0.83 | 1.68 | 0.50 | 1.00 |
| 68 | 3.02 | Sr 40% | 1.09 | 2.09 | 0.71 | 1.30 |
| 69 | 3.03 | Sr 68% | 0.77 | 1.65 | 1.12 | 1.18 |
| 70 | 3.07 | Sr 68% | 1.34 | 1.29 | 1.44 | 1.35 |
| 71 | 3.09 | Sr 77% | 1.35 | 2.01 | 1.01 | 1.46 |
| 72 | 3.12 | Sr 56% | 1.78 | 2.62 | 1.63 | 2.01 |
| 73 | 3.14 | Sr 54% | 0.66 | 1.18 | 1.78 | 1.21 |
| 74 | 3.15 | Sr 59% | 1.47 | 1.74 | 1.99 | 1.73 |
| 75 | 3.20 | Sr 59% | 1.35 | 1.58 | 2.28 | 1.74 |
| 76 | 3.21 | Sr 70% | 0.85 | 1.21 | 1.99 | 1.35 |
| 77 | 3.23 | Sr 81% | 1.07 | 1.74 | 1.28 | 1.37 |
| 78 | 3.29 | Sr 71% | 1.16 | 1.54 | 1.51 | 1.41 |
| 79 | 3.32 | Sr 73% | 1.29 | 1.42 | 1.66 | 1.46 |
| 80 | 3.33 | Sr 75% | 1.52 | 1.09 | 1.41 | 1.34 |
| 81 | 3.35 | Sr 65% | 1.13 | 1.80 | 1.22 | 1.38 |
| 82 | 3.39 | Sr 62% | 0.74 | 1.10 | 0.83 | 0.89 |
| 83 | 3.39 | Sr 60% | 1.38 | 2.00 | 1.24 | 1.54 |
| 84 | 3.48 | Cl 47% | 1.31 | 1.15 | 2.23 | 1.56 |
| 85 | 3.51 | Sr 57% | 1.47 | 1.19 | 2.24 | 1.63 |
| 86 | 3.52 | Sr 66% | 0.95 | 1.22 | 1.65 | 1.27 |
| 87 | 3.54 | Sr 58% | 1.12 | 1.54 | 1.52 | 1.39 |
| 88 | 3.56 | Sr 52% | 1.59 | 2.29 | 1.79 | 1.89 |
| 89 | 3.60 | Sr 53% | 1.17 | 1.00 | 1.65 | 1.27 |
| 90 | 3.65 | Ge 57% | 1.12 | 1.53 | 1.54 | 1.40 |
| 91 | 3.68 | Ge 37% | 1.01 | 1.24 | 1.68 | 1.31 |
| 92 | 3.70 | Sr 52% | 0.95 | 1.94 | 1.19 | 1.36 |
| 93 | 3.72 | Sr 57% | 0.87 | 3.04 | 0.96 | 1.63 |
| 94 | 3.73 | Sr 56% | 0.79 | 1.32 | 1.55 | 1.22 |
| 95 | 3.74 | Sr 58% | 0.79 | 2.86 | 1.15 | 1.60 |
| 96 | 3.77 | Sr 59% | 1.03 | 1.58 | 2.45 | 1.69 |
| 97 | 3.77 | Cl 72% | 1.40 | 0.96 | 3.40 | 1.92 |
| 98 | 3.81 | Ge 61% | 0.86 | 1.19 | 2.16 | 1.41 |
| 99 | 3.81 | Ge 49% | 0.86 | 1.19 | 2.16 | 1.41 |
| 100 | 3.86 | Sr 70% | 0.58 | 1.49 | 1.21 | 1.09 |
| 101 | 3.88 | Sr 73% | 0.86 | 2.19 | 0.90 | 1.31 |
| 102 | 3.92 | Ge 60% | 0.75 | 2.11 | 1.28 | 1.38 |
| 103 | 3.95 | Sr 59% | 0.89 | 2.58 | 1.34 | 1.60 |
| 104 | 3.97 | Ge 48% | 0.71 | 2.19 | 1.05 | 1.32 |
| 105 | 3.99 | Sr 59% | 0.88 | 1.87 | 0.73 | 1.16 |
| 106 | 4.03 | Ge 43% | 1.15 | 1.90 | 1.37 | 1.48 |
| 107 | 4.03 | Sr 52% | 1.15 | 1.90 | 1.37 | 1.48 |
| 108 | 4.04 | Sr 47% | 1.02 | 2.42 | 1.62 | 1.69 |
| 109 | 4.08 | Sr 50% | 1.01 | 1.44 | 1.62 | 1.36 |
| 110 | 4.10 | Sr 56% | 1.21 | 1.11 | 0.75 | 1.02 |
| 111 | 4.11 | Ge 55% | 0.74 | 1.76 | 1.38 | 1.30 |
| 112 | 4.12 | Cl 34% | 0.98 | 2.33 | 1.84 | 1.72 |
| 113 | 4.15 | Ge 35% | 1.04 | 2.04 | 1.89 | 1.65 |
| 114 | 4.17 | Sr 70% | 1.18 | 1.53 | 0.98 | 1.23 |
| 115 | 4.17 | Sr 75% | 0.79 | 1.31 | 1.14 | 1.08 |
| 116 | 4.18 | Cl 47% | 1.09 | 2.59 | 2.27 | 1.98 |
| 117 | 4.22 | Sr 40% | 0.79 | 2.67 | 2.37 | 1.94 |
| 118 | 4.23 | Sr 44% | 0.84 | 2.66 | 2.51 | 2.00 |
| 119 | 4.36 | Ge 43% | 1.23 | 2.46 | 1.58 | 1.76 |
| 120 | 4.41 | Cl 49% | 1.40 | 1.97 | 2.59 | 1.99 |
| 121 | 4.43 | Cl 46% | 1.30 | 2.35 | 2.18 | 1.94 |
| 122 | 4.43 | Cl 48% | 1.30 | 2.35 | 2.18 | 1.94 |
| 123 | 4.45 | Cl 41% | 1.17 | 2.67 | 1.71 | 1.85 |
| 124 | 4.47 | Cl 35% | 1.10 | 2.52 | 1.62 | 1.75 |
| 125 | 4.47 | Ge 58% | 1.10 | 2.52 | 1.62 | 1.75 |
| 126 | 4.53 | Ge 46% | 1.06 | 2.31 | 1.82 | 1.73 |
| 127 | 4.56 | Cl 51% | 1.22 | 2.29 | 2.56 | 2.02 |
| 128 | 4.57 | Cl 48% | 1.28 | 2.16 | 2.64 | 2.03 |
| 129 | 4.59 | Sr 40% | 1.20 | 2.21 | 1.51 | 1.64 |
| 130 | 4.65 | Cl 38% | 1.29 | 1.42 | 2.28 | 1.66 |
| 131 | 4.65 | Ge 48% | 1.29 | 1.42 | 2.28 | 1.66 |
| 132 | 4.66 | Ge 52% | 1.10 | 2.25 | 1.48 | 1.61 |
| 133 | 4.69 | Ge 49% | 1.20 | 1.25 | 2.28 | 1.58 |
| 134 | 4.69 | Sr 47% | 1.20 | 1.25 | 2.28 | 1.58 |
| 135 | 4.72 | Cl 48% | 1.11 | 2.57 | 1.85 | 1.85 |
| 136 | 4.75 | Sr 55% | 1.42 | 1.11 | 2.39 | 1.64 |
| 137 | 4.76 | Sr 47% | 1.04 | 2.20 | 2.01 | 1.75 |
| 138 | 4.76 | Cl 60% | 1.04 | 2.20 | 2.01 | 1.75 |
| 139 | 4.78 | Sr 58% | 1.21 | 0.81 | 2.43 | 1.48 |
| 140 | 4.85 | Sr 44% | 1.48 | 2.75 | 2.00 | 2.08 |
| 141 | 4.88 | Ge 45% | 1.14 | 1.43 | 2.41 | 1.66 |
| 142 | 4.89 | Cl 41% | 1.35 | 2.16 | 2.46 | 1.99 |
| 143 | 4.91 | Ge 43% | 1.09 | 1.30 | 2.28 | 1.56 |
| 144 | 4.93 | Cl 44% | 1.18 | 2.34 | 2.33 | 1.95 |
| 145 | 4.99 | Sr 60% | 1.35 | 1.47 | 1.65 | 1.49 |
| 146 | 4.99 | Sr 64% | 1.35 | 1.47 | 1.65 | 1.49 |
| 147 | 5.07 | Sr 40% | 1.26 | 1.81 | 2.40 | 1.82 |
| 148 | 5.07 | Cl 50% | 1.26 | 1.81 | 2.40 | 1.82 |
| 149 | 5.10 | Sr 46% | 1.23 | 1.66 | 2.36 | 1.75 |
| 150 | 5.13 | Cl 62% | 1.14 | 3.14 | 2.12 | 2.13 |
| 151 | 5.14 | Sr 48% | 1.15 | 2.00 | 2.19 | 1.78 |
| 152 | 5.16 | Sr 50% | 1.13 | 2.44 | 2.08 | 1.89 |
| 153 | 5.20 | Sr 59% | 1.15 | 2.41 | 1.65 | 1.74 |
| 154 | 5.21 | Sr 63% | 1.06 | 2.63 | 1.30 | 1.66 |
| 155 | 5.54 | Cl 88% | 0.66 | 2.54 | 2.07 | 1.76 |
| 156 | 5.57 | Cl 88% | 0.70 | 2.54 | 2.03 | 1.76 |
| 157 | 5.66 | Cl 82% | 0.71 | 2.37 | 1.88 | 1.65 |
| 158 | 5.69 | Cl 90% | 0.67 | 2.72 | 2.04 | 1.81 |
| 159 | 5.73 | Cl 89% | 0.65 | 2.67 | 2.07 | 1.80 |
| 160 | 5.80 | Cl 91% | 0.50 | 2.85 | 1.82 | 1.72 |
| 161 | 5.98 | Cl 59% | 1.20 | 1.37 | 2.14 | 1.57 |
| 162 | 6.06 | Cl 60% | 1.05 | 1.20 | 2.33 | 1.53 |

Over the whole mesh, with the branches numbered by frequency at each wave vector:

| Branch | Range (THz) | Mean γ | Its standard deviation | Heat capacity at 300 K (k) | Mostly |
| --- | --- | --- | --- | --- | --- |
| 1 | 0.21 to 0.87 | 2.91 | 2.69 | 0.999 | Sr 80% |
| 2 | 0.26 to 0.93 | 2.08 | 2.17 | 0.999 | Sr 77% |
| 3 | 0.42 to 1.05 | 2.07 | 1.59 | 0.998 | Sr 76% |
| 4 | 0.49 to 1.10 | 2.41 | 1.54 | 0.998 | Sr 76% |
| 5 | 0.65 to 1.19 | 2.36 | 1.03 | 0.998 | Sr 76% |
| 6 | 0.73 to 1.22 | 2.97 | 0.68 | 0.998 | Sr 74% |
| 7 | 0.77 to 1.29 | 2.96 | 0.82 | 0.997 | Sr 69% |
| 8 | 0.83 to 1.34 | 2.63 | 0.69 | 0.997 | Sr 69% |
| 9 | 1.04 to 1.41 | 2.48 | 0.59 | 0.996 | Sr 73% |
| 10 | 1.17 to 1.43 | 2.68 | 0.57 | 0.996 | Sr 72% |
| 11 | 1.23 to 1.50 | 2.42 | 0.48 | 0.996 | Sr 76% |
| 12 | 1.33 to 1.53 | 2.32 | 0.34 | 0.996 | Sr 78% |
| 13 | 1.36 to 1.59 | 2.30 | 0.33 | 0.995 | Sr 79% |
| 14 | 1.46 to 1.61 | 2.32 | 0.30 | 0.995 | Sr 79% |
| 15 | 1.49 to 1.64 | 2.31 | 0.34 | 0.995 | Sr 77% |
| 16 | 1.51 to 1.67 | 2.25 | 0.30 | 0.994 | Sr 76% |
| 17 | 1.56 to 1.74 | 2.21 | 0.35 | 0.994 | Sr 77% |
| 18 | 1.59 to 1.75 | 2.19 | 0.24 | 0.994 | Sr 74% |
| 19 | 1.67 to 1.84 | 2.09 | 0.34 | 0.994 | Sr 75% |
| 20 | 1.71 to 1.88 | 2.13 | 0.24 | 0.993 | Sr 75% |
| 21 | 1.75 to 1.90 | 2.08 | 0.21 | 0.993 | Sr 76% |
| 22 | 1.78 to 1.94 | 2.05 | 0.18 | 0.993 | Sr 74% |
| 23 | 1.84 to 1.96 | 2.06 | 0.16 | 0.992 | Sr 74% |
| 24 | 1.87 to 2.00 | 2.05 | 0.16 | 0.992 | Sr 73% |
| 25 | 1.91 to 2.04 | 2.00 | 0.15 | 0.992 | Sr 74% |
| 26 | 1.94 to 2.06 | 1.95 | 0.16 | 0.991 | Sr 75% |
| 27 | 1.96 to 2.09 | 1.96 | 0.17 | 0.991 | Sr 75% |
| 28 | 2.02 to 2.11 | 2.02 | 0.17 | 0.991 | Sr 72% |
| 29 | 2.04 to 2.14 | 1.96 | 0.18 | 0.991 | Sr 75% |
| 30 | 2.06 to 2.15 | 1.98 | 0.18 | 0.990 | Sr 76% |
| 31 | 2.10 to 2.19 | 1.93 | 0.17 | 0.990 | Sr 76% |
| 32 | 2.13 to 2.21 | 1.91 | 0.19 | 0.990 | Sr 76% |
| 33 | 2.17 to 2.24 | 1.86 | 0.15 | 0.990 | Sr 73% |
| 34 | 2.20 to 2.27 | 1.84 | 0.16 | 0.989 | Sr 75% |
| 35 | 2.24 to 2.29 | 1.85 | 0.18 | 0.989 | Sr 74% |
| 36 | 2.27 to 2.32 | 1.88 | 0.18 | 0.989 | Sr 74% |
| 37 | 2.29 to 2.37 | 1.81 | 0.19 | 0.989 | Sr 72% |
| 38 | 2.33 to 2.38 | 1.82 | 0.20 | 0.988 | Sr 72% |
| 39 | 2.36 to 2.41 | 1.85 | 0.18 | 0.988 | Sr 71% |
| 40 | 2.38 to 2.43 | 1.80 | 0.19 | 0.988 | Sr 70% |
| 41 | 2.41 to 2.46 | 1.76 | 0.20 | 0.987 | Sr 70% |
| 42 | 2.42 to 2.49 | 1.73 | 0.14 | 0.987 | Sr 71% |
| 43 | 2.45 to 2.51 | 1.65 | 0.13 | 0.987 | Sr 70% |
| 44 | 2.48 to 2.53 | 1.65 | 0.16 | 0.987 | Sr 69% |
| 45 | 2.49 to 2.56 | 1.70 | 0.21 | 0.987 | Sr 69% |
| 46 | 2.52 to 2.58 | 1.67 | 0.22 | 0.986 | Sr 69% |
| 47 | 2.53 to 2.60 | 1.65 | 0.20 | 0.986 | Sr 68% |
| 48 | 2.55 to 2.62 | 1.65 | 0.22 | 0.986 | Sr 70% |
| 49 | 2.58 to 2.65 | 1.64 | 0.14 | 0.986 | Sr 68% |
| 50 | 2.60 to 2.68 | 1.64 | 0.16 | 0.985 | Sr 68% |
| 51 | 2.63 to 2.70 | 1.59 | 0.18 | 0.985 | Sr 68% |
| 52 | 2.66 to 2.73 | 1.55 | 0.20 | 0.985 | Sr 67% |
| 53 | 2.68 to 2.74 | 1.66 | 0.23 | 0.985 | Sr 64% |
| 54 | 2.70 to 2.76 | 1.64 | 0.23 | 0.984 | Sr 65% |
| 55 | 2.73 to 2.79 | 1.65 | 0.19 | 0.984 | Sr 65% |
| 56 | 2.75 to 2.81 | 1.60 | 0.18 | 0.984 | Sr 63% |
| 57 | 2.77 to 2.83 | 1.57 | 0.20 | 0.983 | Sr 64% |
| 58 | 2.79 to 2.85 | 1.54 | 0.18 | 0.983 | Sr 64% |
| 59 | 2.81 to 2.88 | 1.50 | 0.18 | 0.983 | Sr 63% |
| 60 | 2.83 to 2.89 | 1.44 | 0.16 | 0.983 | Sr 62% |
| 61 | 2.85 to 2.92 | 1.45 | 0.12 | 0.982 | Sr 61% |
| 62 | 2.87 to 2.94 | 1.41 | 0.14 | 0.982 | Sr 63% |
| 63 | 2.88 to 2.96 | 1.41 | 0.17 | 0.982 | Sr 63% |
| 64 | 2.90 to 3.00 | 1.37 | 0.14 | 0.982 | Sr 64% |
| 65 | 2.92 to 3.02 | 1.35 | 0.18 | 0.981 | Sr 64% |
| 66 | 2.94 to 3.05 | 1.40 | 0.18 | 0.981 | Sr 64% |
| 67 | 2.96 to 3.08 | 1.38 | 0.15 | 0.981 | Sr 65% |
| 68 | 2.99 to 3.11 | 1.37 | 0.14 | 0.980 | Sr 65% |
| 69 | 3.04 to 3.13 | 1.28 | 0.12 | 0.980 | Sr 65% |
| 70 | 3.06 to 3.14 | 1.24 | 0.16 | 0.980 | Sr 64% |
| 71 | 3.08 to 3.17 | 1.23 | 0.14 | 0.979 | Sr 63% |
| 72 | 3.11 to 3.19 | 1.28 | 0.18 | 0.979 | Sr 61% |
| 73 | 3.12 to 3.21 | 1.27 | 0.21 | 0.979 | Sr 59% |
| 74 | 3.15 to 3.23 | 1.32 | 0.17 | 0.979 | Sr 58% |
| 75 | 3.17 to 3.28 | 1.39 | 0.21 | 0.978 | Sr 56% |
| 76 | 3.17 to 3.31 | 1.35 | 0.23 | 0.978 | Sr 59% |
| 77 | 3.21 to 3.32 | 1.35 | 0.19 | 0.977 | Sr 59% |
| 78 | 3.23 to 3.34 | 1.35 | 0.16 | 0.977 | Sr 60% |
| 79 | 3.25 to 3.36 | 1.36 | 0.14 | 0.977 | Sr 59% |
| 80 | 3.28 to 3.39 | 1.35 | 0.17 | 0.976 | Sr 59% |
| 81 | 3.30 to 3.41 | 1.36 | 0.13 | 0.976 | Sr 57% |
| 82 | 3.31 to 3.43 | 1.37 | 0.15 | 0.976 | Sr 57% |
| 83 | 3.33 to 3.46 | 1.42 | 0.17 | 0.976 | Sr 55% |
| 84 | 3.34 to 3.49 | 1.32 | 0.18 | 0.975 | Sr 55% |
| 85 | 3.35 to 3.50 | 1.37 | 0.15 | 0.975 | Sr 54% |
| 86 | 3.36 to 3.52 | 1.44 | 0.13 | 0.975 | Sr 53% |
| 87 | 3.37 to 3.55 | 1.43 | 0.13 | 0.974 | Sr 54% |
| 88 | 3.40 to 3.58 | 1.38 | 0.17 | 0.974 | Sr 53% |
| 89 | 3.42 to 3.62 | 1.41 | 0.13 | 0.974 | Sr 53% |
| 90 | 3.44 to 3.65 | 1.45 | 0.11 | 0.973 | Sr 51% |
| 91 | 3.46 to 3.69 | 1.45 | 0.11 | 0.973 | Sr 52% |
| 92 | 3.47 to 3.73 | 1.43 | 0.14 | 0.972 | Sr 56% |
| 93 | 3.51 to 3.75 | 1.40 | 0.12 | 0.972 | Sr 56% |
| 94 | 3.52 to 3.79 | 1.39 | 0.12 | 0.972 | Sr 54% |
| 95 | 3.54 to 3.82 | 1.37 | 0.13 | 0.971 | Sr 56% |
| 96 | 3.56 to 3.86 | 1.39 | 0.13 | 0.971 | Sr 56% |
| 97 | 3.63 to 3.89 | 1.37 | 0.10 | 0.971 | Sr 55% |
| 98 | 3.64 to 3.91 | 1.34 | 0.08 | 0.970 | Sr 57% |
| 99 | 3.66 to 3.92 | 1.34 | 0.09 | 0.970 | Sr 56% |
| 100 | 3.68 to 3.94 | 1.36 | 0.09 | 0.970 | Sr 57% |
| 101 | 3.70 to 3.96 | 1.35 | 0.08 | 0.969 | Sr 56% |
| 102 | 3.73 to 3.98 | 1.37 | 0.08 | 0.969 | Sr 54% |
| 103 | 3.78 to 4.00 | 1.36 | 0.09 | 0.968 | Sr 53% |
| 104 | 3.81 to 4.01 | 1.40 | 0.10 | 0.968 | Sr 53% |
| 105 | 3.93 to 4.03 | 1.42 | 0.08 | 0.967 | Sr 46% |
| 106 | 3.97 to 4.07 | 1.43 | 0.08 | 0.966 | Sr 44% |
| 107 | 3.98 to 4.09 | 1.45 | 0.08 | 0.966 | Sr 45% |
| 108 | 4.01 to 4.12 | 1.52 | 0.10 | 0.966 | Sr 45% |
| 109 | 4.04 to 4.14 | 1.54 | 0.10 | 0.965 | Sr 42% |
| 110 | 4.07 to 4.15 | 1.58 | 0.13 | 0.965 | Sr 45% |
| 111 | 4.10 to 4.18 | 1.59 | 0.15 | 0.964 | Sr 46% |
| 112 | 4.11 to 4.20 | 1.64 | 0.16 | 0.964 | Sr 44% |
| 113 | 4.13 to 4.24 | 1.53 | 0.13 | 0.964 | Sr 52% |
| 114 | 4.16 to 4.26 | 1.54 | 0.14 | 0.963 | Sr 50% |
| 115 | 4.19 to 4.32 | 1.56 | 0.14 | 0.962 | Sr 48% |
| 116 | 4.21 to 4.33 | 1.59 | 0.12 | 0.962 | Sr 48% |
| 117 | 4.22 to 4.35 | 1.56 | 0.15 | 0.962 | Sr 48% |
| 118 | 4.24 to 4.37 | 1.71 | 0.12 | 0.961 | Sr 42% |
| 119 | 4.29 to 4.40 | 1.72 | 0.11 | 0.960 | Sr 39% |
| 120 | 4.32 to 4.42 | 1.69 | 0.11 | 0.960 | Sr 37% |
| 121 | 4.37 to 4.45 | 1.75 | 0.10 | 0.959 | Sr 35% |
| 122 | 4.40 to 4.47 | 1.80 | 0.09 | 0.959 | Ge 34% |
| 123 | 4.44 to 4.50 | 1.82 | 0.08 | 0.958 | Ge 35% |
| 124 | 4.47 to 4.53 | 1.88 | 0.09 | 0.958 | Cl 35% |
| 125 | 4.49 to 4.54 | 1.90 | 0.12 | 0.958 | Cl 38% |
| 126 | 4.51 to 4.56 | 1.89 | 0.10 | 0.957 | Cl 37% |
| 127 | 4.53 to 4.60 | 1.86 | 0.11 | 0.957 | Cl 36% |
| 128 | 4.56 to 4.62 | 1.83 | 0.13 | 0.956 | Sr 34% |
| 129 | 4.58 to 4.66 | 1.84 | 0.08 | 0.956 | Sr 35% |
| 130 | 4.59 to 4.67 | 1.75 | 0.07 | 0.955 | Sr 36% |
| 131 | 4.62 to 4.71 | 1.79 | 0.09 | 0.955 | Sr 36% |
| 132 | 4.64 to 4.72 | 1.78 | 0.12 | 0.955 | Sr 36% |
| 133 | 4.66 to 4.75 | 1.78 | 0.10 | 0.954 | Sr 36% |
| 134 | 4.67 to 4.76 | 1.74 | 0.09 | 0.954 | Sr 38% |
| 135 | 4.71 to 4.78 | 1.75 | 0.12 | 0.953 | Sr 37% |
| 136 | 4.73 to 4.80 | 1.74 | 0.10 | 0.953 | Sr 39% |
| 137 | 4.74 to 4.81 | 1.75 | 0.08 | 0.953 | Sr 39% |
| 138 | 4.76 to 4.82 | 1.76 | 0.09 | 0.952 | Sr 41% |
| 139 | 4.77 to 4.86 | 1.75 | 0.10 | 0.952 | Sr 40% |
| 140 | 4.81 to 4.87 | 1.79 | 0.08 | 0.951 | Sr 38% |
| 141 | 4.82 to 4.93 | 1.83 | 0.12 | 0.951 | Sr 37% |
| 142 | 4.83 to 4.95 | 1.82 | 0.11 | 0.950 | Sr 36% |
| 143 | 4.85 to 4.98 | 1.79 | 0.10 | 0.950 | Sr 36% |
| 144 | 4.88 to 5.00 | 1.78 | 0.10 | 0.949 | Cl 37% |
| 145 | 4.90 to 5.08 | 1.73 | 0.11 | 0.949 | Sr 44% |
| 146 | 4.92 to 5.11 | 1.72 | 0.11 | 0.948 | Sr 45% |
| 147 | 4.98 to 5.18 | 1.68 | 0.10 | 0.947 | Sr 42% |
| 148 | 5.02 to 5.21 | 1.70 | 0.15 | 0.946 | Sr 43% |
| 149 | 5.05 to 5.26 | 1.68 | 0.14 | 0.946 | Sr 44% |
| 150 | 5.08 to 5.28 | 1.67 | 0.17 | 0.945 | Sr 42% |
| 151 | 5.12 to 5.42 | 1.80 | 0.10 | 0.943 | Sr 43% |
| 152 | 5.16 to 5.47 | 1.75 | 0.16 | 0.943 | Cl 43% |
| 153 | 5.19 to 5.52 | 1.72 | 0.13 | 0.942 | Cl 42% |
| 154 | 5.21 to 5.56 | 1.76 | 0.12 | 0.940 | Cl 50% |
| 155 | 5.27 to 5.61 | 1.75 | 0.10 | 0.939 | Cl 62% |
| 156 | 5.33 to 5.67 | 1.73 | 0.11 | 0.938 | Cl 61% |
| 157 | 5.53 to 5.72 | 1.81 | 0.06 | 0.935 | Cl 84% |
| 158 | 5.53 to 5.74 | 1.80 | 0.06 | 0.934 | Cl 82% |
| 159 | 5.59 to 5.80 | 1.76 | 0.04 | 0.933 | Cl 83% |
| 160 | 5.74 to 5.86 | 1.74 | 0.05 | 0.932 | Cl 84% |
| 161 | 5.75 to 5.95 | 1.70 | 0.07 | 0.931 | Cl 79% |
| 162 | 5.79 to 6.05 | 1.64 | 0.08 | 0.930 | Cl 77% |

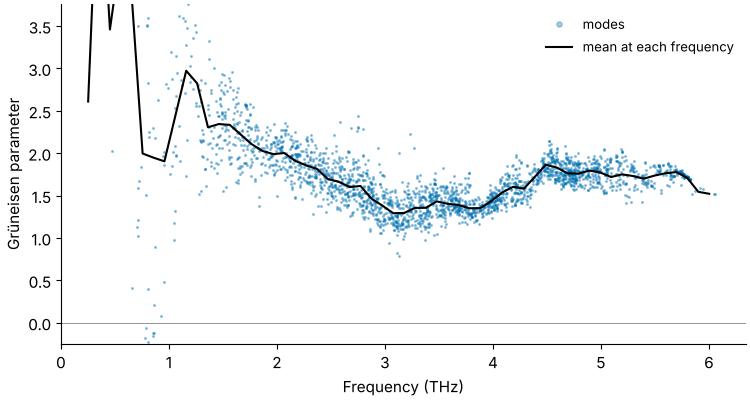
The volume Grüneisen parameters of 2,500 modes of S9 picked at random from the mesh, of which 22 lie outside the plot. A positive one softens as the crystal swells. Modes with a negative one hold 0.3% of the heat capacity at 300 K.

#### Expansion to first order

Warming at a fixed cell builds up a thermal pressure, positive in compression, whose slope with temperature is Σ c·γᵢ/V over the modes, where c is a mode's heat capacity. Letting the cell yield turns that into α = S·Σ c·γ/V. At 300 K, Cv = 2.9185 k per atom and V = 30.848 Å³ per atom, so Cv/V = 1.3062 MPa/K.

| Direction | γ, weighted by heat capacity | Thermal pressure's slope (MPa/K) | α (10⁻⁶/K) |
| --- | --- | --- | --- |
| xx | 1.462 | 1.910 | 31.58 |
| yy | 1.679 | 2.193 | 14.44 |
| zz | 2.028 | 2.649 | 24.05 |
| yz | 0.000 | 0.000 | 0.00 |
| xz | −0.033 | −0.043 | 11.02 |
| xy | 0.000 | 0.000 | 0.00 |

The first three add up to a volume coefficient of 70.1×10⁻⁶/K, and the shears are engineering strains. The tensor's principal values are 14.4, 21.1, 34.5×10⁻⁶/K. Zero-point motion alone swells the static cell by 0.53% in volume. The heat capacity at constant pressure adds T·V·α·C·α, which is 0.1041 k per atom at 300 K.

| T (K) | γ = αBV/Cv | α along a (10⁻⁶/K) | along b | along c | α volume | Volume over the static one (%) | Cp (J/(K mol of atoms)) |
| --- | --- | --- | --- | --- | --- | --- | --- |
| 30 | 2.100 | 15.08 | 0.75 | 3.85 | 20.94 | 0.554 | 5.476 |
| 40 | 1.882 | 19.06 | 2.74 | 7.12 | 30.16 | 0.579 | 8.809 |
| 50 | 1.774 | 22.02 | 4.75 | 10.06 | 38.04 | 0.614 | 11.805 |
| 75 | 1.664 | 26.44 | 8.58 | 15.27 | 51.49 | 0.727 | 17.081 |
| 100 | 1.626 | 28.57 | 10.81 | 18.17 | 58.78 | 0.866 | 20.021 |
| 125 | 1.609 | 29.70 | 12.11 | 19.82 | 62.90 | 1.019 | 21.725 |
| 150 | 1.600 | 30.37 | 12.91 | 20.82 | 65.38 | 1.179 | 22.788 |
| 200 | 1.590 | 31.06 | 13.77 | 21.90 | 68.04 | 1.514 | 24.005 |
| 250 | 1.586 | 31.40 | 14.20 | 22.43 | 69.35 | 1.857 | 24.683 |
| 300 | 1.584 | 31.58 | 14.44 | 22.73 | 70.08 | 2.206 | 25.131 |
| 350 | 1.582 | 31.70 | 14.59 | 22.91 | 70.52 | 2.558 | 25.465 |
| 400 | 1.581 | 31.77 | 14.68 | 23.03 | 70.82 | 2.911 | 25.738 |
| 450 | 1.581 | 31.82 | 14.75 | 23.12 | 71.02 | 3.266 | 25.973 |
| 500 | 1.580 | 31.86 | 14.80 | 23.18 | 71.16 | 3.621 | 26.185 |
| 600 | 1.580 | 31.91 | 14.86 | 23.25 | 71.35 | 4.334 | 26.568 |
| 700 | 1.579 | 31.94 | 14.90 | 23.30 | 71.47 | 5.048 | 26.920 |

Under 30 K the mesh is too coarse for the few modes that count. By 800 K the strain from warming has passed 1.7% in the mean or 3% in one direction, and a theory of first order gives no value.

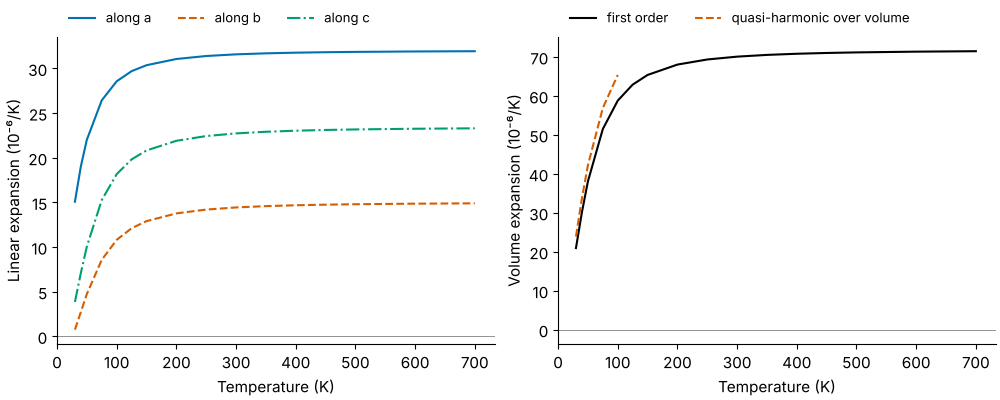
The coefficients of thermal expansion of S9, along the conventional cell's axes to first order (left) and of its volume (right). The first-order curves end before the strain from warming passes 1.7% in the mean or 3% in one direction. The quasi-harmonic curve ends where its least free energy leaves the volumes in the fit, or at 1,000 K.

#### The quasi-harmonic approximation over volume

At each of these volumes the cell's shape and the atoms were relaxed in the static potential, and the phonons were calculated again. Energies are in meV per atom, the static one being measured from the static minimum.

| Change (%) | Volume (Å³/atom) | Static energy | Static pressure (GPa) | Lowest mode (THz) | Mean (THz) | Phonons' free energy at 0 K | 300 K | 600 K | 900 K | In the fit |
| --- | --- | --- | --- | --- | --- | --- | --- | --- | --- | --- |
| −3.5 | 29.769 | 3.77 | 1.166 | 0.22 | 3.563 | 22.10 | −49.02 | −207.35 | −405.85 | yes |
| −2.0 | 30.231 | 1.19 | 0.632 | 0.22 | 3.485 | 21.62 | −50.81 | −210.85 | −411.08 | yes |
| −1.0 | 30.540 | 0.29 | 0.304 | 0.22 | 3.431 | 21.28 | −52.18 | −213.54 | −415.11 | yes |
| 0.0 | 30.848 | 0.00 | 0.000 | 0.21 | 3.380 | 20.97 | −53.55 | −216.22 | −419.12 | yes |
| 1.0 | 31.157 | 0.28 | −0.286 | 0.21 | 3.334 | 20.68 | −54.71 | −218.49 | −422.52 | yes |
| 2.0 | 31.465 | −0.52 | −0.267 | 0.19 | 3.338 | 20.71 | −54.10 | −217.29 | −420.71 | no |
| 3.5 | 31.928 | 0.80 | −0.636 | 0.19 | 3.277 | 20.33 | −55.54 | −220.10 | −424.91 | no |
| 5.0 | 32.391 | 3.13 | −0.980 | 0.20 | 3.219 | 19.97 | −56.91 | −222.79 | −428.93 | no |
| 7.0 | 33.008 | 7.71 | −1.392 | 0.19 | 3.146 | 19.52 | −58.65 | −226.19 | −434.01 | no |
| 9.5 | 33.779 | 15.54 | −1.848 | 0.18 | 3.057 | 18.96 | −60.87 | −230.56 | −440.55 | no |

Modes that are imaginary or under 0.1 THz are left out of the sums, and take their entropy with them. So the fit uses the longest run of volumes round the static one in which a real lowest mode keeps a third of its frequency, the share that is left out changes by under 0.05%, the cell relaxed, and the results lie on smooth curves.

The static energy is fitted by a third-order Birch–Murnaghan curve, which gives the calculated pressures within 0.01 GPa, and the phonons' free energy by a parabola, which misses it at 300 K by at most 0.091 meV per atom. Their sum F is least at the equilibrium volume. There B = V·∂²F/∂V², α = (∂s/∂V)/B with s the entropy, and Cp = Cv + T·V·B·α².

| T (K) | Volume (Å³/atom) | B (GPa) | α volume (10⁻⁶/K) | The same to first order | Cp (J/(K mol of atoms)) |
| --- | --- | --- | --- | --- | --- |
| 0 | 31.0140 | 29.0 | 0.0 | 0.0 | 0.000 |
| 50 | 31.0435 | 28.7 | 42.2 | 38.0 | 11.929 |
| 75 | 31.0828 | 28.3 | 56.9 | 51.5 | 17.212 |
| 100 | 31.1303 | 28.0 | 65.4 | 58.8 | 20.148 |

By 125 K the least free energy has left the volumes in the fit, and no value is given.

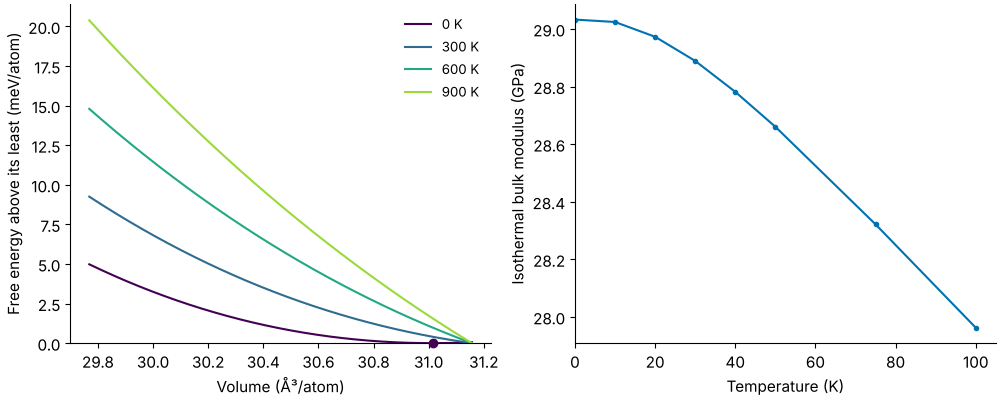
The fitted quasi-harmonic free energy of S9 against volume, each curve measured from its own lowest value, with a dot on each minimum that lies inside the range (left). The bulk modulus is the curvature at the minimum (right).

#### Error bars

The first-order calculation was repeated with a supercell of 594 atoms, a mesh of 8×6×2 and strains of ±1.0%. Its lowest mode is 0.30 THz. At 300 K the two runs give the following.

| Run | α along a (10⁻⁶/K) | along b | along c | α volume | γ = αBV/Cv | Static B (GPa) | Cp (J/(K mol of atoms)) | Entropy (J/(K mol of atoms)) |
| --- | --- | --- | --- | --- | --- | --- | --- | --- |
| Main | 31.58 | 14.44 | 22.73 | 70.08 | 1.58 | 29.52 | 25.13 | 42.85 |
| Repeated | 32.20 | 13.98 | 24.24 | 73.00 | 1.65 | 29.54 | 25.21 | 42.86 |

The route over volume ends at 100 K, so the two theories' difference there is carried to 300 K in proportion to the temperature.

| Value | Source | Arithmetic | Change |
| --- | --- | --- | --- |
| Volume expansion, first order (10⁻⁶/K) | supercell, mesh and strain | 73.00 − 70.08 | 2.92 |
| Volume expansion, first order (10⁻⁶/K) | the two theories | (65.38 − 58.78) × 300/100 | 19.80 |
| Grüneisen parameter, αBV/Cv | supercell, mesh and strain | 1.65 − 1.58 | 0.07 |
| Grüneisen parameter, αBV/Cv | the two theories | 19.80 × 0.0226, which is BV/Cv in 10⁶ K | 0.45 |
| Cp (J/(K mol of atoms)) | supercell, mesh and strain | 25.21 − 25.13 | 0.08 |
| Cp (J/(K mol of atoms)) | the expansion's bar | 2 × 20.01/70.08 × 0.87, which is Cp − Cv | 0.50 |
| Vibrational entropy (J/(K mol of atoms)) | supercell, mesh and strain | 42.86 − 42.85 | 0.01 |
| Static bulk modulus (GPa) | supercell, mesh and strain | 29.54 − 29.52 | 0.02 |

A value's bar is the root of the sum of the squares of its changes, and at least one in the last place that is printed.

### The polymorph's values

| At 300 K | Value | Error bar | The bar covers |
| --- | --- | --- | --- |
| Volume expansion, first order (10⁻⁶/K) | 70.1 | ±20.0 | supercell, mesh and strain; the two theories |
| Grüneisen parameter, αBV/Cv | 1.58 | ±0.46 | supercell, mesh and strain; the two theories |
| Cp (J/(K mol of atoms)) | 25.13 | ±0.51 | supercell, mesh and strain; the expansion's bar |
| Vibrational entropy (J/(K mol of atoms)) | 42.85 | ±0.01 | supercell, mesh and strain |
| Static bulk modulus (GPa) | 29.5 | ±0.1 | supercell, mesh and strain |
| Cp (J/(g K)) | 0.346 | ±0.007 | supercell, mesh and strain; the expansion's bar |
| Debye temperature of the hot limit, from the mean square frequency (K) | 224 | not calculated | nothing |

The linear expansion of S9 at 300 K, to first order and in 10⁻⁶/K, is:

| Run | Along a | Along b | Along c | Least principal value | Middle | Greatest |
| --- | --- | --- | --- | --- | --- | --- |
| Main | 31.6 | 14.4 | 22.7 | 14.4 | 21.1 | 34.5 |
| Repeated with other settings | 32.2 | 14.0 | 24.2 | 14.0 | 19.0 | 40.0 |

As a test, six supercells were drawn from the harmonic phonons' own distribution of displacements, with zero-point motion. This is the rms force that the harmonic constants miss in them, as a share of the whole, at the first of 100, 300 and 600 K where it passes 40%. The test's supercell is smaller than the phonons', and has harmonic constants of its own. A large share need not shift an element's mean frequency much.

| T (K) | All atoms of S9 | Cl | Ge | Sr |
| --- | --- | --- | --- | --- |
| 300 | 33% | 42% | 26% | 32% |
| 600 | 54% | 68% | 39% | 52% |

No bar covers anharmonicity beyond the quasi-harmonic level or the functional's error. In S9 54% of the rms force at 600 K isn't harmonic, so its values at that temperature and above are rough. For Cl in S9 42% of the rms force isn't harmonic at 300 K, so that element's motion is rough from there. No separate long-range electric term is added to the phonons, so the splitting of longitudinal from transverse optical modes is missing at Γ and rough near it. Values above room temperature assume that the phase survives.

## Thermal conductivity of the lattice of polymorph S9

The phonons here are calculated in the learned interatomic potential that was used for the structure search.

Phonons carry heat in two ways. Each mode travels as a particle until it is scattered, which gives κ = Σ c·v·v·τ/V from its heat capacity c, group velocity v and lifetime τ. Where branches lie closer together than their widths, heat also passes between them like a wave. That second part, the coherence, comes from the terms of the Green–Kubo formula that join two different branches at one wave vector, each weighted by a Lorentzian of their difference in frequency with the sum of their widths. It is negligible in simple crystals, but its share grows with temperature, and it can dominate in large or soft cells. Both need the modes' widths, and so the cubic part of the energy.

### Polymorph S9

The structure (54 atoms in the primitive cell) is at rest in the potential, and its harmonic constants come from a supercell of 1296 atoms.

#### How anharmonic it is

Six supercells were drawn at each temperature from the harmonic phonons' own distribution of displacements, with zero-point motion and without modes under 0.3 THz. The measure is the rms of the force that the harmonic constants miss, over the rms of the whole force. The test's supercell is smaller than the phonons', and has harmonic constants of its own. Perturbation theory is taken here to be rough where that passes 0.4.

| T (K) | All atoms | Cl | Ge | Sr |
| --- | --- | --- | --- | --- |
| 100 | 0.181 | 0.229 | 0.153 | 0.175 |
| 300 | 0.327 | 0.418 | 0.258 | 0.318 |
| 600 | 0.539 | 0.678 | 0.388 | 0.519 |

#### Third-order force constants

Each atom of the primitive cell was moved by ±0.03 Å along each axis, together with each atom within 6.72 Å of it, in a supercell of 216 atoms. That took 88,056 supercells. From the force F on a third atom, Φ = −[F(+,+) − F(+,−) − F(−,+) + F(−,−)]/(4h²), where h is the step. The constants were kept for the 53,490 ordered sets of three atoms, the first in the primitive cell, that all lie within that range of one another. They should not depend on the order of the three, and averaging over the orders changed them by 3.73%. They should also sum to zero over any one atom, since moving the whole crystal costs nothing. The cut-off breaks that rule slightly, and restoring it changed them by 2.29%.

#### Widths

A mode decays into two others, or merges with one, at a rate given by the golden rule, and its width is that rate over 2π. The sum runs over a mesh of 126 wave vectors, of which 44 are distinct, with tetrahedra for the conservation of energy. Natural isotopes add a width that doesn't depend on temperature. Widths here are full widths in THz, and a lifetime is τ = 1/(2π × width). These are the optical modes at Γ. The rule fails for a mode that is wider than its frequency, and overstates the isotopes' width in a flat branch. No separate long-range electric term is added to the phonons, so the splitting of longitudinal from transverse optical modes is missing at Γ and rough near it.

| Mode | THz | Width at 100 K | 300 K | 600 K | From isotopes | Lifetime at 300 K (ps) |
| --- | --- | --- | --- | --- | --- | --- |
| 4 | 0.45 | 0.0497 | 0.1569 | 0.3154 | 0.0000 | 1.01 |
| 5 | 0.63 | 0.0587 | 0.1856 | 0.3732 | 0.0000 | 0.857 |
| 6 | 0.76 | 0.0491 | 0.1558 | 0.3134 | 0.0000 | 1.02 |
| 7 | 0.78 | 0.0634 | 0.1999 | 0.4017 | 0.0000 | 0.796 |
| 8 | 1.04 | 0.0143 | 0.0493 | 0.1000 | 0.0000 | 3.23 |
| 9 | 1.05 | 0.0152 | 0.0511 | 0.1035 | 0.0000 | 3.11 |
| 10 | 1.13 | 0.0464 | 0.1501 | 0.3026 | 0.0001 | 1.06 |
| 11 | 1.22 | 0.0588 | 0.1906 | 0.3841 | 0.0003 | 0.834 |
| 12 | 1.34 | 0.0381 | 0.1248 | 0.2517 | 0.0001 | 1.28 |
| 13 | 1.51 | 0.0809 | 0.2522 | 0.5064 | 0.0001 | 0.631 |
| 14 | 1.55 | 0.0869 | 0.2717 | 0.5458 | 0.0002 | 0.585 |
| 15 | 1.56 | 0.0344 | 0.1120 | 0.2258 | 0.0002 | 1.42 |
| 16 | 1.59 | 0.0548 | 0.1768 | 0.3563 | 0.0003 | 0.898 |
| 17 | 1.62 | 0.0518 | 0.1666 | 0.3355 | 0.0002 | 0.954 |
| 18 | 1.64 | 0.0348 | 0.1134 | 0.2287 | 0.0001 | 1.40 |
| 19 | 1.74 | 0.0339 | 0.1108 | 0.2235 | 0.0002 | 1.43 |
| 20 | 1.74 | 0.0494 | 0.1599 | 0.3223 | 0.0003 | 0.993 |
| 21 | 1.75 | 0.0408 | 0.1331 | 0.2685 | 0.0002 | 1.19 |
| 22 | 1.78 | 0.0606 | 0.1935 | 0.3895 | 0.0002 | 0.822 |
| 23 | 1.83 | 0.0491 | 0.1592 | 0.3208 | 0.0002 | 0.999 |
| 24 | 1.86 | 0.0430 | 0.1381 | 0.2781 | 0.0001 | 1.15 |
| 25 | 1.97 | 0.0419 | 0.1355 | 0.2730 | 0.0003 | 1.17 |
| 26 | 1.97 | 0.0379 | 0.1235 | 0.2492 | 0.0003 | 1.29 |
| 27 | 2.03 | 0.0503 | 0.1631 | 0.3288 | 0.0010 | 0.970 |
| 28 | 2.03 | 0.0665 | 0.2113 | 0.4250 | 0.0005 | 0.751 |
| 29 | 2.07 | 0.0353 | 0.1142 | 0.2301 | 0.0003 | 1.39 |
| 30 | 2.12 | 0.0435 | 0.1432 | 0.2893 | 0.0005 | 1.11 |
| 31 | 2.14 | 0.0354 | 0.1170 | 0.2364 | 0.0007 | 1.35 |
| 32 | 2.16 | 0.0376 | 0.1216 | 0.2451 | 0.0003 | 1.31 |
| 33 | 2.19 | 0.0323 | 0.1074 | 0.2172 | 0.0005 | 1.47 |
| 34 | 2.25 | 0.0398 | 0.1291 | 0.2602 | 0.0002 | 1.23 |
| 35 | 2.26 | 0.0404 | 0.1289 | 0.2595 | 0.0002 | 1.23 |
| 36 | 2.34 | 0.0382 | 0.1217 | 0.2448 | 0.0006 | 1.30 |
| 37 | 2.37 | 0.0548 | 0.1801 | 0.3636 | 0.0002 | 0.883 |
| 38 | 2.39 | 0.0478 | 0.1574 | 0.3180 | 0.0004 | 1.01 |
| 39 | 2.41 | 0.0364 | 0.1175 | 0.2368 | 0.0004 | 1.35 |
| 40 | 2.43 | 0.0431 | 0.1361 | 0.2738 | 0.0006 | 1.16 |
| 41 | 2.45 | 0.0325 | 0.1029 | 0.2071 | 0.0005 | 1.54 |
| 42 | 2.47 | 0.0419 | 0.1324 | 0.2663 | 0.0005 | 1.20 |
| 43 | 2.47 | 0.0294 | 0.0940 | 0.1893 | 0.0003 | 1.69 |
| 44 | 2.47 | 0.0375 | 0.1199 | 0.2414 | 0.0004 | 1.32 |
| 45 | 2.49 | 0.0344 | 0.1087 | 0.2186 | 0.0006 | 1.46 |
| 46 | 2.52 | 0.0369 | 0.1164 | 0.2340 | 0.0005 | 1.36 |
| 47 | 2.57 | 0.0269 | 0.0855 | 0.1721 | 0.0006 | 1.85 |
| 48 | 2.57 | 0.0406 | 0.1313 | 0.2647 | 0.0008 | 1.20 |
| 49 | 2.58 | 0.0353 | 0.1116 | 0.2244 | 0.0010 | 1.41 |
| 50 | 2.61 | 0.0316 | 0.1028 | 0.2073 | 0.0008 | 1.54 |
| 51 | 2.63 | 0.0326 | 0.1024 | 0.2057 | 0.0009 | 1.54 |
| 52 | 2.67 | 0.0418 | 0.1375 | 0.2776 | 0.0010 | 1.15 |
| 53 | 2.71 | 0.0240 | 0.0797 | 0.1610 | 0.0014 | 1.96 |
| 54 | 2.74 | 0.0492 | 0.1539 | 0.3092 | 0.0009 | 1.03 |
| 55 | 2.77 | 0.0277 | 0.0889 | 0.1790 | 0.0008 | 1.78 |
| 56 | 2.78 | 0.0363 | 0.1186 | 0.2394 | 0.0010 | 1.33 |
| 57 | 2.78 | 0.0555 | 0.1731 | 0.3476 | 0.0028 | 0.905 |
| 58 | 2.79 | 0.0371 | 0.1191 | 0.2399 | 0.0013 | 1.32 |
| 59 | 2.81 | 0.0393 | 0.1212 | 0.2432 | 0.0017 | 1.30 |
| 60 | 2.82 | 0.0612 | 0.1997 | 0.4030 | 0.0024 | 0.788 |
| 61 | 2.83 | 0.0576 | 0.1832 | 0.3689 | 0.0029 | 0.855 |
| 62 | 2.88 | 0.0627 | 0.2037 | 0.4109 | 0.0024 | 0.772 |
| 63 | 2.88 | 0.0429 | 0.1408 | 0.2841 | 0.0008 | 1.12 |
| 64 | 2.92 | 0.0297 | 0.0947 | 0.1906 | 0.0008 | 1.67 |
| 65 | 2.92 | 0.0559 | 0.1797 | 0.3620 | 0.0010 | 0.881 |
| 66 | 2.98 | 0.0695 | 0.2139 | 0.4290 | 0.0012 | 0.740 |
| 67 | 3.01 | 0.0268 | 0.0842 | 0.1692 | 0.0006 | 1.88 |
| 68 | 3.02 | 0.0685 | 0.2130 | 0.4277 | 0.0030 | 0.737 |
| 69 | 3.03 | 0.0276 | 0.0863 | 0.1734 | 0.0012 | 1.82 |
| 70 | 3.07 | 0.0363 | 0.1151 | 0.2316 | 0.0007 | 1.37 |
| 71 | 3.09 | 0.0560 | 0.1720 | 0.3451 | 0.0009 | 0.920 |
| 72 | 3.12 | 0.0501 | 0.1576 | 0.3170 | 0.0017 | 0.999 |
| 73 | 3.14 | 0.0427 | 0.1313 | 0.2634 | 0.0024 | 1.19 |
| 74 | 3.15 | 0.0572 | 0.1826 | 0.3677 | 0.0025 | 0.860 |
| 75 | 3.20 | 0.0495 | 0.1525 | 0.3060 | 0.0024 | 1.03 |
| 76 | 3.21 | 0.0367 | 0.1115 | 0.2233 | 0.0017 | 1.41 |
| 77 | 3.23 | 0.0395 | 0.1195 | 0.2393 | 0.0005 | 1.33 |
| 78 | 3.29 | 0.0383 | 0.1184 | 0.2376 | 0.0017 | 1.33 |
| 79 | 3.32 | 0.0313 | 0.0963 | 0.1933 | 0.0019 | 1.62 |
| 80 | 3.33 | 0.0394 | 0.1196 | 0.2395 | 0.0016 | 1.31 |
| 81 | 3.35 | 0.0540 | 0.1633 | 0.3270 | 0.0025 | 0.960 |
| 82 | 3.39 | 0.0487 | 0.1465 | 0.2933 | 0.0019 | 1.07 |
| 83 | 3.39 | 0.0617 | 0.1878 | 0.3764 | 0.0029 | 0.835 |
| 84 | 3.48 | 0.0821 | 0.2484 | 0.4973 | 0.0042 | 0.630 |
| 85 | 3.51 | 0.0710 | 0.2152 | 0.4310 | 0.0026 | 0.731 |
| 86 | 3.52 | 0.0261 | 0.0787 | 0.1575 | 0.0018 | 1.98 |
| 87 | 3.54 | 0.0332 | 0.0997 | 0.1994 | 0.0024 | 1.56 |
| 88 | 3.56 | 0.0510 | 0.1532 | 0.3066 | 0.0031 | 1.02 |
| 89 | 3.60 | 0.0484 | 0.1443 | 0.2885 | 0.0027 | 1.08 |
| 90 | 3.65 | 0.0519 | 0.1526 | 0.3047 | 0.0034 | 1.02 |
| 91 | 3.68 | 0.0631 | 0.1873 | 0.3743 | 0.0036 | 0.833 |
| 92 | 3.70 | 0.0422 | 0.1244 | 0.2484 | 0.0043 | 1.24 |
| 93 | 3.72 | 0.0413 | 0.1223 | 0.2445 | 0.0030 | 1.27 |
| 94 | 3.73 | 0.0382 | 0.1138 | 0.2276 | 0.0020 | 1.37 |
| 95 | 3.74 | 0.0348 | 0.1041 | 0.2081 | 0.0032 | 1.48 |
| 96 | 3.77 | 0.0515 | 0.1517 | 0.3029 | 0.0021 | 1.04 |
| 97 | 3.77 | 0.0674 | 0.2022 | 0.4046 | 0.0053 | 0.767 |
| 98 | 3.81 | 0.0403 | 0.1188 | 0.2372 | 0.0042 | 1.29 |
| 99 | 3.81 | 0.0441 | 0.1305 | 0.2608 | 0.0021 | 1.20 |
| 100 | 3.86 | 0.0389 | 0.1140 | 0.2275 | 0.0013 | 1.38 |
| 101 | 3.88 | 0.0448 | 0.1312 | 0.2619 | 0.0012 | 1.20 |
| 102 | 3.92 | 0.0356 | 0.1052 | 0.2102 | 0.0031 | 1.47 |
| 103 | 3.95 | 0.0385 | 0.1142 | 0.2282 | 0.0016 | 1.37 |
| 104 | 3.97 | 0.0373 | 0.1099 | 0.2194 | 0.0041 | 1.40 |
| 105 | 3.99 | 0.0387 | 0.1126 | 0.2245 | 0.0022 | 1.39 |
| 106 | 4.03 | 0.0488 | 0.1455 | 0.2910 | 0.0066 | 1.05 |
| 107 | 4.03 | 0.0310 | 0.0918 | 0.1835 | 0.0046 | 1.65 |
| 108 | 4.04 | 0.0502 | 0.1486 | 0.2969 | 0.0034 | 1.05 |
| 109 | 4.08 | 0.0348 | 0.1009 | 0.2012 | 0.0062 | 1.49 |
| 110 | 4.10 | 0.0346 | 0.1008 | 0.2010 | 0.0031 | 1.53 |
| 111 | 4.11 | 0.0525 | 0.1520 | 0.3031 | 0.0048 | 1.01 |
| 112 | 4.12 | 0.0533 | 0.1584 | 0.3166 | 0.0057 | 0.970 |
| 113 | 4.15 | 0.0531 | 0.1573 | 0.3144 | 0.0055 | 0.978 |
| 114 | 4.17 | 0.0348 | 0.1019 | 0.2035 | 0.0022 | 1.53 |
| 115 | 4.17 | 0.0448 | 0.1291 | 0.2573 | 0.0021 | 1.21 |
| 116 | 4.18 | 0.0607 | 0.1808 | 0.3615 | 0.0072 | 0.847 |
| 117 | 4.22 | 0.0564 | 0.1668 | 0.3332 | 0.0046 | 0.928 |
| 118 | 4.23 | 0.0491 | 0.1443 | 0.2881 | 0.0035 | 1.08 |
| 119 | 4.36 | 0.0479 | 0.1403 | 0.2801 | 0.0064 | 1.08 |
| 120 | 4.41 | 0.0728 | 0.2177 | 0.4355 | 0.0135 | 0.688 |
| 121 | 4.43 | 0.0597 | 0.1742 | 0.3476 | 0.0157 | 0.838 |
| 122 | 4.43 | 0.0606 | 0.1764 | 0.3519 | 0.0150 | 0.832 |
| 123 | 4.45 | 0.0595 | 0.1738 | 0.3468 | 0.0055 | 0.888 |
| 124 | 4.47 | 0.0567 | 0.1646 | 0.3283 | 0.0065 | 0.930 |
| 125 | 4.47 | 0.0385 | 0.1099 | 0.2187 | 0.0082 | 1.35 |
| 126 | 4.53 | 0.0552 | 0.1583 | 0.3153 | 0.0117 | 0.936 |
| 127 | 4.56 | 0.0598 | 0.1730 | 0.3449 | 0.0071 | 0.883 |
| 128 | 4.57 | 0.0807 | 0.2319 | 0.4620 | 0.0054 | 0.671 |
| 129 | 4.59 | 0.0375 | 0.1071 | 0.2132 | 0.0114 | 1.34 |
| 130 | 4.65 | 0.0620 | 0.1771 | 0.3525 | 0.0072 | 0.864 |
| 131 | 4.65 | 0.0676 | 0.1907 | 0.3790 | 0.0071 | 0.805 |
| 132 | 4.66 | 0.0422 | 0.1206 | 0.2400 | 0.0109 | 1.21 |
| 133 | 4.69 | 0.0415 | 0.1177 | 0.2341 | 0.0084 | 1.26 |
| 134 | 4.69 | 0.0406 | 0.1143 | 0.2271 | 0.0059 | 1.32 |
| 135 | 4.72 | 0.0641 | 0.1824 | 0.3630 | 0.0083 | 0.835 |
| 136 | 4.75 | 0.0416 | 0.1171 | 0.2328 | 0.0121 | 1.23 |
| 137 | 4.76 | 0.0465 | 0.1316 | 0.2618 | 0.0076 | 1.14 |
| 138 | 4.76 | 0.0540 | 0.1528 | 0.3039 | 0.0099 | 0.978 |
| 139 | 4.78 | 0.0377 | 0.1056 | 0.2098 | 0.0070 | 1.41 |
| 140 | 4.85 | 0.0663 | 0.1884 | 0.3748 | 0.0128 | 0.791 |
| 141 | 4.88 | 0.0482 | 0.1348 | 0.2678 | 0.0072 | 1.12 |
| 142 | 4.89 | 0.0660 | 0.1857 | 0.3692 | 0.0085 | 0.819 |
| 143 | 4.91 | 0.0458 | 0.1278 | 0.2538 | 0.0068 | 1.18 |
| 144 | 4.93 | 0.0693 | 0.1948 | 0.3871 | 0.0163 | 0.754 |
| 145 | 4.99 | 0.0611 | 0.1703 | 0.3381 | 0.0049 | 0.908 |
| 146 | 4.99 | 0.0448 | 0.1248 | 0.2477 | 0.0036 | 1.24 |
| 147 | 5.07 | 0.1128 | 0.3111 | 0.6169 | 0.0095 | 0.497 |
| 148 | 5.07 | 0.0717 | 0.1995 | 0.3960 | 0.0108 | 0.757 |
| 149 | 5.10 | 0.0631 | 0.1753 | 0.3479 | 0.0085 | 0.866 |
| 150 | 5.13 | 0.1021 | 0.2830 | 0.5614 | 0.0076 | 0.548 |
| 151 | 5.14 | 0.0648 | 0.1791 | 0.3553 | 0.0064 | 0.858 |
| 152 | 5.16 | 0.0660 | 0.1821 | 0.3611 | 0.0060 | 0.846 |
| 153 | 5.20 | 0.0766 | 0.2114 | 0.4192 | 0.0064 | 0.731 |
| 154 | 5.21 | 0.0712 | 0.1959 | 0.3884 | 0.0051 | 0.792 |
| 155 | 5.54 | 0.1134 | 0.3089 | 0.6118 | 0.0272 | 0.473 |
| 156 | 5.57 | 0.1258 | 0.3416 | 0.6761 | 0.0280 | 0.431 |
| 157 | 5.66 | 0.1378 | 0.3729 | 0.7378 | 0.0332 | 0.392 |
| 158 | 5.69 | 0.1776 | 0.4817 | 0.9534 | 0.0354 | 0.308 |
| 159 | 5.73 | 0.1913 | 0.5173 | 1.0235 | 0.0344 | 0.288 |
| 160 | 5.80 | 0.1171 | 0.3171 | 0.6274 | 0.0869 | 0.394 |
| 161 | 5.98 | 0.1229 | 0.3308 | 0.6542 | 0.0007 | 0.480 |
| 162 | 6.06 | 0.1162 | 0.3125 | 0.6179 | 0.0003 | 0.509 |

Over the whole mesh at 300 K, with the branches numbered by frequency and the means weighted by heat capacity:

| Branch | Mean THz | Heat capacity (kJ/(m³ K)) | Mean speed (km/s) | Mean width (THz) | Particle conductivity (mW/(m K)) |
| --- | --- | --- | --- | --- | --- |
| 1 | 0.68 | 8.2 | 0.883 | 0.1301 | 10.4 |
| 2 | 0.75 | 8.2 | 0.901 | 0.0968 | 11.3 |
| 3 | 0.84 | 8.2 | 0.916 | 0.0850 | 12.4 |
| 4 | 0.91 | 8.3 | 0.949 | 0.1007 | 10.8 |
| 5 | 1.00 | 8.3 | 0.820 | 0.0958 | 7.0 |
| 6 | 1.07 | 8.3 | 0.736 | 0.1243 | 2.9 |
| 7 | 1.14 | 8.3 | 0.738 | 0.1299 | 6.9 |
| 8 | 1.21 | 8.3 | 0.727 | 0.1166 | 11.3 |
| 9 | 1.28 | 8.3 | 0.662 | 0.1192 | 3.8 |
| 10 | 1.34 | 8.3 | 0.415 | 0.1427 | 0.9 |
| 11 | 1.41 | 8.3 | 0.523 | 0.1391 | 1.8 |
| 12 | 1.44 | 8.3 | 0.376 | 0.1579 | 0.8 |
| 13 | 1.50 | 8.2 | 0.454 | 0.1539 | 1.1 |
| 14 | 1.53 | 8.2 | 0.324 | 0.1630 | 0.4 |
| 15 | 1.58 | 8.2 | 0.289 | 0.1520 | 0.3 |
| 16 | 1.61 | 8.2 | 0.327 | 0.1471 | 0.6 |
| 17 | 1.65 | 8.2 | 0.355 | 0.1457 | 0.6 |
| 18 | 1.69 | 8.2 | 0.361 | 0.1570 | 0.5 |
| 19 | 1.74 | 8.2 | 0.330 | 0.1355 | 0.4 |
| 20 | 1.77 | 8.2 | 0.399 | 0.1386 | 0.8 |
| 21 | 1.81 | 8.2 | 0.346 | 0.1315 | 0.6 |
| 22 | 1.84 | 8.2 | 0.361 | 0.1325 | 0.5 |
| 23 | 1.89 | 8.2 | 0.318 | 0.1388 | 0.4 |
| 24 | 1.93 | 8.2 | 0.333 | 0.1343 | 0.4 |
| 25 | 1.97 | 8.2 | 0.291 | 0.1343 | 0.4 |
| 26 | 2.00 | 8.2 | 0.282 | 0.1372 | 0.3 |
| 27 | 2.03 | 8.2 | 0.287 | 0.1300 | 0.4 |
| 28 | 2.06 | 8.2 | 0.243 | 0.1337 | 0.3 |
| 29 | 2.10 | 8.2 | 0.227 | 0.1331 | 0.2 |
| 30 | 2.12 | 8.2 | 0.264 | 0.1329 | 0.3 |
| 31 | 2.15 | 8.2 | 0.247 | 0.1313 | 0.3 |
| 32 | 2.17 | 8.2 | 0.224 | 0.1374 | 0.2 |
| 33 | 2.21 | 8.2 | 0.216 | 0.1337 | 0.2 |
| 34 | 2.24 | 8.2 | 0.235 | 0.1381 | 0.2 |
| 35 | 2.27 | 8.2 | 0.219 | 0.1374 | 0.2 |
| 36 | 2.29 | 8.2 | 0.217 | 0.1331 | 0.2 |
| 37 | 2.33 | 8.2 | 0.233 | 0.1381 | 0.2 |
| 38 | 2.35 | 8.2 | 0.212 | 0.1367 | 0.2 |
| 39 | 2.38 | 8.2 | 0.199 | 0.1372 | 0.2 |
| 40 | 2.40 | 8.2 | 0.217 | 0.1408 | 0.2 |
| 41 | 2.43 | 8.2 | 0.216 | 0.1313 | 0.2 |
| 42 | 2.45 | 8.2 | 0.256 | 0.1414 | 0.3 |
| 43 | 2.49 | 8.2 | 0.208 | 0.1270 | 0.2 |
| 44 | 2.50 | 8.2 | 0.250 | 0.1268 | 0.3 |
| 45 | 2.52 | 8.2 | 0.269 | 0.1298 | 0.3 |
| 46 | 2.54 | 8.2 | 0.284 | 0.1287 | 0.4 |
| 47 | 2.57 | 8.2 | 0.262 | 0.1328 | 0.3 |
| 48 | 2.59 | 8.2 | 0.235 | 0.1259 | 0.3 |
| 49 | 2.61 | 8.2 | 0.231 | 0.1336 | 0.2 |
| 50 | 2.63 | 8.2 | 0.227 | 0.1320 | 0.2 |
| 51 | 2.66 | 8.2 | 0.226 | 0.1320 | 0.2 |
| 52 | 2.68 | 8.2 | 0.184 | 0.1311 | 0.2 |
| 53 | 2.71 | 8.2 | 0.256 | 0.1414 | 0.2 |
| 54 | 2.73 | 8.2 | 0.230 | 0.1392 | 0.2 |
| 55 | 2.76 | 8.2 | 0.188 | 0.1439 | 0.1 |
| 56 | 2.78 | 8.2 | 0.177 | 0.1431 | 0.1 |
| 57 | 2.81 | 8.2 | 0.184 | 0.1535 | 0.1 |
| 58 | 2.82 | 8.1 | 0.187 | 0.1572 | 0.1 |
| 59 | 2.85 | 8.1 | 0.189 | 0.1592 | 0.1 |
| 60 | 2.86 | 8.1 | 0.185 | 0.1556 | 0.1 |
| 61 | 2.88 | 8.1 | 0.202 | 0.1693 | 0.1 |
| 62 | 2.90 | 8.1 | 0.204 | 0.1553 | 0.2 |
| 63 | 2.93 | 8.1 | 0.222 | 0.1604 | 0.2 |
| 64 | 2.95 | 8.1 | 0.241 | 0.1491 | 0.2 |
| 65 | 2.97 | 8.1 | 0.227 | 0.1387 | 0.2 |
| 66 | 2.99 | 8.1 | 0.234 | 0.1499 | 0.2 |
| 67 | 3.03 | 8.1 | 0.245 | 0.1328 | 0.2 |
| 68 | 3.05 | 8.1 | 0.266 | 0.1346 | 0.3 |
| 69 | 3.08 | 8.1 | 0.200 | 0.1213 | 0.2 |
| 70 | 3.10 | 8.1 | 0.185 | 0.1184 | 0.2 |
| 71 | 3.13 | 8.1 | 0.221 | 0.1264 | 0.2 |
| 72 | 3.15 | 8.1 | 0.219 | 0.1276 | 0.2 |
| 73 | 3.17 | 8.1 | 0.200 | 0.1292 | 0.2 |
| 74 | 3.19 | 8.1 | 0.231 | 0.1304 | 0.2 |
| 75 | 3.22 | 8.1 | 0.223 | 0.1375 | 0.2 |
| 76 | 3.24 | 8.1 | 0.237 | 0.1357 | 0.2 |
| 77 | 3.27 | 8.1 | 0.245 | 0.1360 | 0.3 |
| 78 | 3.29 | 8.1 | 0.221 | 0.1390 | 0.2 |
| 79 | 3.32 | 8.1 | 0.213 | 0.1366 | 0.2 |
| 80 | 3.34 | 8.1 | 0.240 | 0.1393 | 0.2 |
| 81 | 3.37 | 8.1 | 0.217 | 0.1391 | 0.2 |
| 82 | 3.39 | 8.1 | 0.234 | 0.1536 | 0.2 |
| 83 | 3.41 | 8.1 | 0.226 | 0.1524 | 0.2 |
| 84 | 3.43 | 8.1 | 0.236 | 0.1539 | 0.2 |
| 85 | 3.45 | 8.1 | 0.280 | 0.1515 | 0.3 |
| 86 | 3.47 | 8.1 | 0.272 | 0.1508 | 0.3 |
| 87 | 3.50 | 8.1 | 0.327 | 0.1468 | 0.4 |
| 88 | 3.52 | 8.1 | 0.321 | 0.1422 | 0.4 |
| 89 | 3.55 | 8.1 | 0.297 | 0.1388 | 0.4 |
| 90 | 3.58 | 8.1 | 0.323 | 0.1432 | 0.4 |
| 91 | 3.61 | 8.1 | 0.394 | 0.1472 | 0.6 |
| 92 | 3.63 | 8.1 | 0.401 | 0.1441 | 0.6 |
| 93 | 3.65 | 8.1 | 0.402 | 0.1394 | 0.6 |
| 94 | 3.67 | 8.1 | 0.380 | 0.1376 | 0.5 |
| 95 | 3.70 | 8.1 | 0.390 | 0.1365 | 0.6 |
| 96 | 3.72 | 8.0 | 0.469 | 0.1321 | 0.9 |
| 97 | 3.75 | 8.0 | 0.455 | 0.1339 | 0.8 |
| 98 | 3.77 | 8.0 | 0.465 | 0.1303 | 0.9 |
| 99 | 3.79 | 8.0 | 0.419 | 0.1302 | 0.7 |
| 100 | 3.81 | 8.0 | 0.442 | 0.1242 | 0.9 |
| 101 | 3.85 | 8.0 | 0.476 | 0.1244 | 1.0 |
| 102 | 3.87 | 8.0 | 0.432 | 0.1191 | 0.9 |
| 103 | 3.91 | 8.0 | 0.411 | 0.1185 | 0.9 |
| 104 | 3.94 | 8.0 | 0.378 | 0.1245 | 0.8 |
| 105 | 3.98 | 8.0 | 0.260 | 0.1415 | 0.3 |
| 106 | 4.00 | 8.0 | 0.272 | 0.1468 | 0.3 |
| 107 | 4.03 | 8.0 | 0.242 | 0.1445 | 0.2 |
| 108 | 4.05 | 8.0 | 0.277 | 0.1512 | 0.3 |
| 109 | 4.08 | 8.0 | 0.231 | 0.1498 | 0.2 |
| 110 | 4.11 | 8.0 | 0.227 | 0.1583 | 0.2 |
| 111 | 4.13 | 8.0 | 0.179 | 0.1579 | 0.1 |
| 112 | 4.15 | 8.0 | 0.178 | 0.1638 | 0.1 |
| 113 | 4.18 | 8.0 | 0.199 | 0.1541 | 0.1 |
| 114 | 4.20 | 8.0 | 0.219 | 0.1577 | 0.2 |
| 115 | 4.24 | 8.0 | 0.303 | 0.1478 | 0.3 |
| 116 | 4.26 | 8.0 | 0.250 | 0.1407 | 0.2 |
| 117 | 4.29 | 8.0 | 0.278 | 0.1375 | 0.3 |
| 118 | 4.32 | 8.0 | 0.264 | 0.1517 | 0.2 |
| 119 | 4.37 | 8.0 | 0.178 | 0.1552 | 0.1 |
| 120 | 4.39 | 8.0 | 0.196 | 0.1557 | 0.2 |
| 121 | 4.42 | 8.0 | 0.169 | 0.1630 | 0.1 |
| 122 | 4.44 | 7.9 | 0.185 | 0.1632 | 0.1 |
| 123 | 4.48 | 7.9 | 0.176 | 0.1644 | 0.1 |
| 124 | 4.50 | 7.9 | 0.138 | 0.1723 | 0.1 |
| 125 | 4.52 | 7.9 | 0.122 | 0.1729 | 0.0 |
| 126 | 4.54 | 7.9 | 0.145 | 0.1773 | 0.1 |
| 127 | 4.57 | 7.9 | 0.144 | 0.1688 | 0.1 |
| 128 | 4.59 | 7.9 | 0.181 | 0.1616 | 0.1 |
| 129 | 4.61 | 7.9 | 0.181 | 0.1589 | 0.1 |
| 130 | 4.63 | 7.9 | 0.191 | 0.1589 | 0.1 |
| 131 | 4.66 | 7.9 | 0.170 | 0.1563 | 0.1 |
| 132 | 4.68 | 7.9 | 0.154 | 0.1628 | 0.1 |
| 133 | 4.70 | 7.9 | 0.162 | 0.1693 | 0.1 |
| 134 | 4.72 | 7.9 | 0.187 | 0.1639 | 0.1 |
| 135 | 4.74 | 7.9 | 0.167 | 0.1678 | 0.1 |
| 136 | 4.75 | 7.9 | 0.161 | 0.1693 | 0.1 |
| 137 | 4.77 | 7.9 | 0.142 | 0.1725 | 0.1 |
| 138 | 4.79 | 7.9 | 0.141 | 0.1761 | 0.1 |
| 139 | 4.82 | 7.9 | 0.151 | 0.1834 | 0.1 |
| 140 | 4.84 | 7.9 | 0.176 | 0.1930 | 0.1 |
| 141 | 4.88 | 7.9 | 0.167 | 0.1979 | 0.1 |
| 142 | 4.91 | 7.9 | 0.210 | 0.1836 | 0.2 |
| 143 | 4.93 | 7.9 | 0.233 | 0.1926 | 0.2 |
| 144 | 4.96 | 7.9 | 0.215 | 0.1958 | 0.1 |
| 145 | 4.99 | 7.9 | 0.267 | 0.1905 | 0.2 |
| 146 | 5.01 | 7.9 | 0.309 | 0.1889 | 0.3 |
| 147 | 5.06 | 7.9 | 0.311 | 0.1934 | 0.3 |
| 148 | 5.10 | 7.8 | 0.313 | 0.2090 | 0.3 |
| 149 | 5.14 | 7.8 | 0.418 | 0.1815 | 0.5 |
| 150 | 5.17 | 7.8 | 0.386 | 0.1995 | 0.4 |
| 151 | 5.25 | 7.8 | 0.480 | 0.2422 | 0.6 |
| 152 | 5.28 | 7.8 | 0.435 | 0.2351 | 0.5 |
| 153 | 5.32 | 7.8 | 0.507 | 0.2509 | 0.6 |
| 154 | 5.38 | 7.8 | 0.772 | 0.2756 | 1.7 |
| 155 | 5.46 | 7.8 | 0.482 | 0.3007 | 0.5 |
| 156 | 5.51 | 7.8 | 0.454 | 0.3073 | 0.4 |
| 157 | 5.63 | 7.7 | 0.265 | 0.3765 | 0.1 |
| 158 | 5.65 | 7.7 | 0.335 | 0.3846 | 0.2 |
| 159 | 5.70 | 7.7 | 0.269 | 0.4293 | 0.1 |
| 160 | 5.77 | 7.7 | 0.200 | 0.4922 | 0.1 |
| 161 | 5.80 | 7.7 | 0.280 | 0.4556 | 0.2 |
| 162 | 5.85 | 7.7 | 0.305 | 0.4432 | 0.3 |

The heat capacity comes to 1.31 MJ/(m³ K), and the last column to 0.126 W/(m K). The mean mode moves at 0.30 km/s and has a width of 0.16 THz, against a mean spacing between branches of 6.05/162 = 0.037 THz. Weighted by the particle conductivity, the median speed is 1.31 km/s, the median lifetime 2.0 ps and the median mean free path 2.4 nm.

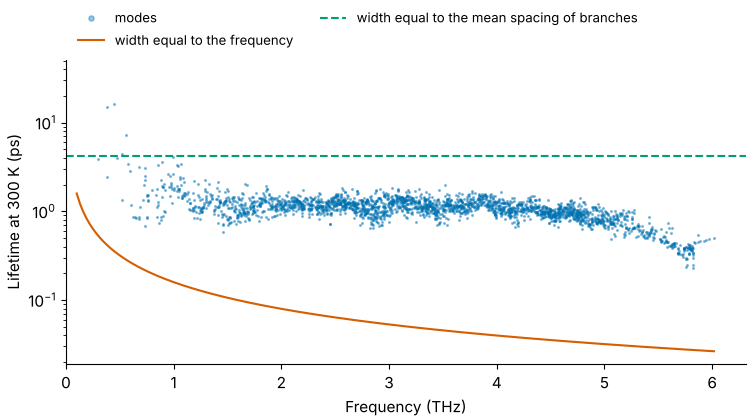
The lifetimes at 300 K of 2,500 modes of S9, picked at random from the mesh's distinct wave vectors. Modes below the dashed line overlap their neighbours, as do some above it where branches crowd. Below the solid line a mode would hardly oscillate, and none of those drawn lies there.

#### The conductivity

Conductivities are in W/(m K). x, y and z are the Cartesian axes in which the conventional cell's unit vectors are a = (−1.000, 0.000, 0.000), b = (0.000, −1.000, 0.000), c = (−0.133, 0.000, 0.991).

| T (K) | xx | yy | zz | yz | xz | xy | Mean as particles | Mean between branches | Mean in total | Width ÷ frequency, capped at 100%, mean by heat capacity |
| --- | --- | --- | --- | --- | --- | --- | --- | --- | --- | --- |
| 50 | 0.789 | 1.312 | 0.646 | 0.000 | −0.018 | 0.000 | 0.765 | 0.150 | 0.915 | 0.9% |
| 100 | 0.507 | 0.903 | 0.490 | 0.000 | −0.008 | 0.000 | 0.369 | 0.265 | 0.633 | 1.8% |
| 150 | 0.428 | 0.771 | 0.451 | 0.000 | −0.005 | 0.000 | 0.248 | 0.302 | 0.550 | 2.6% |
| 200 | 0.386 | 0.694 | 0.427 | 0.000 | −0.003 | 0.000 | 0.187 | 0.315 | 0.502 | 3.5% |
| 300 | 0.339 | 0.603 | 0.397 | 0.000 | −0.002 | 0.000 | 0.126 | 0.321 | 0.446 | 5.3% |
| 400 | 0.313 | 0.546 | 0.377 | 0.000 | −0.001 | 0.000 | 0.095 | 0.317 | 0.412 | 7.0% |
| 500 | 0.295 | 0.507 | 0.361 | 0.000 | 0.000 | 0.000 | 0.076 | 0.312 | 0.388 | 8.8% |
| 600 | 0.282 | 0.476 | 0.349 | 0.000 | 0.001 | 0.000 | 0.063 | 0.306 | 0.369 | 10.5% |
| 750 | 0.268 | 0.441 | 0.333 | 0.000 | 0.001 | 0.000 | 0.051 | 0.297 | 0.347 | 13.1% |
| 900 | 0.256 | 0.413 | 0.320 | 0.000 | 0.001 | 0.000 | 0.042 | 0.288 | 0.330 | 15.8% |

At 300 K the principal values are 0.339, 0.397 and 0.603, and the terms between branches give 72% of the mean. From 300 to 600 K the mean goes as T to the power −0.27, where particles with a classical heat capacity would give −1. The value at 50 K hangs on few modes, and is the least sure.

With the heat capacity C, the mean conductivity gives the diffusivity κ/C, which sets how fast a change of temperature spreads, and the effusivity √(κC), which sets how much heat a surface takes up.

| T (K) | κ (W/(m K)) | C (MJ/(m³ K)) | Diffusivity (mm²/s) | Effusivity (W √s/(m² K)) |
| --- | --- | --- | --- | --- |
| 100 | 0.633 | 1.07 | 0.594 | 820 |
| 300 | 0.446 | 1.31 | 0.342 | 760 |
| 600 | 0.369 | 1.33 | 0.277 | 700 |

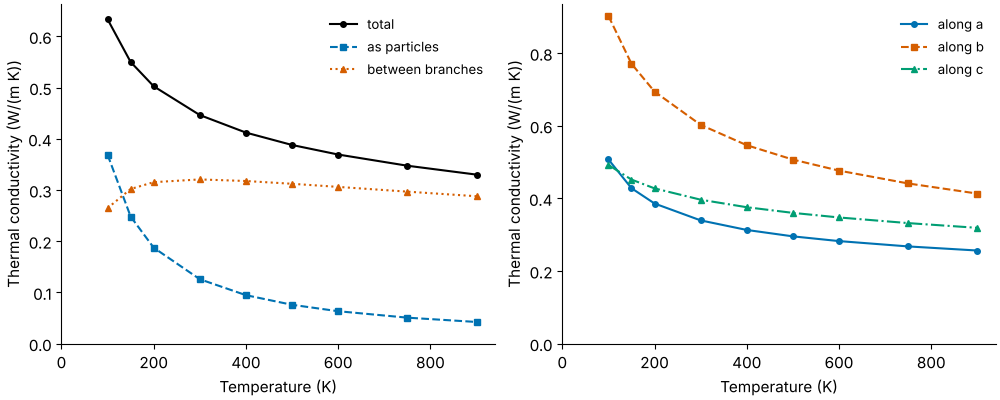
The lattice's thermal conductivity of S9, from the first run (on a mesh, with Lorentzian lines), as the mean over directions with its two parts (left), and in total along the conventional cell's axes (right).

#### Which phonons carry it

| Frequency (THz) | Particle conductivity at 300 K (mW/(m K)) |
| --- | --- |
| 0.00 to 0.30 | 1.0 |
| 0.30 to 0.61 | 29.0 |
| 0.61 to 0.91 | 16.5 |
| 0.91 to 1.22 | 28.1 |
| 1.22 to 1.52 | 6.9 |
| 1.52 to 1.82 | 3.9 |
| 1.82 to 2.13 | 3.6 |
| 2.13 to 2.43 | 2.2 |
| 2.43 to 2.74 | 3.2 |
| 2.74 to 3.04 | 2.2 |
| 3.04 to 3.35 | 2.6 |
| 3.35 to 3.65 | 4.6 |
| 3.65 to 3.95 | 8.8 |
| 3.95 to 4.26 | 2.6 |
| 4.26 to 4.56 | 1.4 |
| 4.56 to 4.87 | 1.3 |
| 4.87 to 5.17 | 2.1 |
| 5.17 to 5.47 | 4.0 |
| 5.47 to 5.78 | 1.0 |
| 5.78 to 6.08 | 0.6 |

| Mean free path up to (nm) | Share of the particle conductivity |
| --- | --- |
| 0.12 | 0.4% |
| 0.24 | 3.9% |
| 0.48 | 16.8% |
| 0.96 | 34.0% |
| 1.9 | 47.2% |
| 3.9 | 55.6% |
| 7.7 | 69.9% |
| 15 | 80.7% |
| 31 | 92.9% |

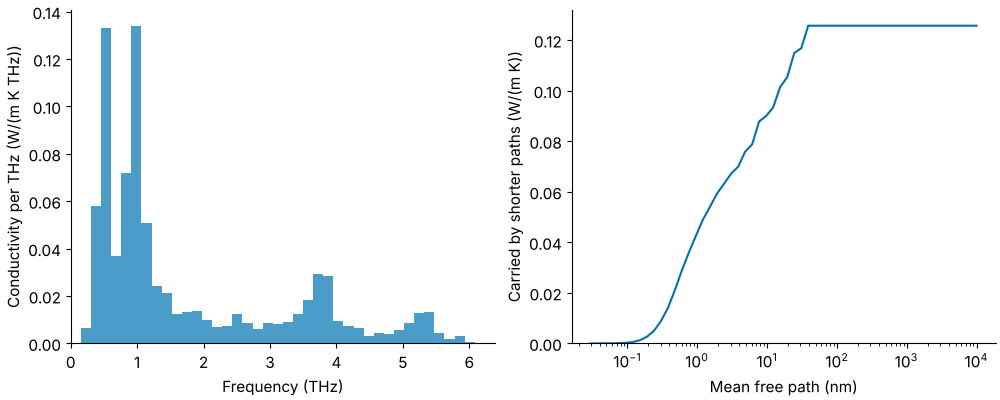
Which phonons of S9 carry the particle part of the conductivity at 300 K, by frequency (left) and accumulated over mean free path (right). Half of it comes from under 1.0 THz, and half from paths shorter than 2.4 nm.

Walls a distance L apart add a rate of about v/L to each mode. This is the mean conductivity with them, taking the terms between branches as unchanged, beside that of an isotopically pure crystal.

| T (K) | Large crystal | L = 10 nm | L = 30 nm | L = 100 nm | L = 1,000 nm | No isotopes |
| --- | --- | --- | --- | --- | --- | --- |
| 100 | 0.633 | 0.446 | 0.509 | 0.569 | 0.624 | 0.639 |
| 300 | 0.446 | 0.409 | 0.426 | 0.438 | 0.445 | 0.447 |
| 600 | 0.369 | 0.356 | 0.363 | 0.367 | 0.369 | 0.369 |

#### Convergence

At 300 K, as means over directions in W/(m K):

| Run | Wave vectors | Range of the constants (Å) | As particles | Between branches | Total |
| --- | --- | --- | --- | --- | --- |
| Main | 126 | 6.72 | 0.126 | 0.321 | 0.446 |
| Coarser mesh | 40 | 6.72 | 0.096 | 0.327 | 0.424 |
| Coarser mesh and shorter range | 40 | 5.51 | 0.105 | 0.329 | 0.434 |

The runs' differences give an error bar on the mean at 300 K. Where the finer mesh gives more, what a mesh misses is taken to go as its spacing.

| Source | Arithmetic | Change (W/(m K)) |
| --- | --- | --- |
| Mesh, carried on to an endless one | (0.446 − 0.424)/(∛(126/40) − 1) | 0.047 |
| Range of the constants | 0.434 − 0.424 | 0.010 |

The root of the sum of their squares is 0.048 W/(m K).

A finite mesh misses the longest sound waves, and relaxation times treat collisions that keep the crystal momentum as if they resisted the flow. Both tend to make the value too low, and leaving out four-phonon scattering and defects makes it too high.

### The polymorph's values

At 300 K the mean is 0.45 ± 0.05 W/(m K). That bar is the mean's alone, and covers the mesh and the range of the third-order constants, but those constants weren't tested against DFT for S9. It doesn't cover the harmonic supercell's size, four-phonon scattering, the shift of frequencies with temperature or defects, which may matter more.

At 300 K S9 conducts 0.339, 0.603 and 0.396 W/(m K) along its conventional axes a, b and c. Half of its particle part comes from mean free paths under 2.4 nm, and grains of 30 nm would bring the mean down to 0.426 W/(m K).

In S9 54% of the rms force at 600 K isn't harmonic, so its values at that temperature and above are rough. For Cl in S9 42% of the rms force isn't harmonic at 300 K, so that element's motion is rough from there. No separate long-range electric term is added to the phonons, so the splitting of longitudinal from transverse optical modes is missing at Γ and rough near it. The values are for a perfect crystal, and assume that the phase survives at each temperature.



Further known sources of error: the mesh of k-points or wave vectors.

## Inelastic neutron scattering of polymorph S9

The phonons here are calculated in the learned interatomic potential that was used for the structure search.

A neutron that creates a phonon loses that phonon's energy, so the scattering at each momentum transfer Q maps the spectrum. For one mode of angular frequency ω and eigenvector e, the strength is |Σ b·exp(−Q·U·Q/2)·(Q·e)/√m|²·(n + 1)·ħ/(2ω). Σ runs over the primitive cell's N atoms, b is the natural element's coherent scattering length in pymatgen's table, U the atom's mean square displacement, m its mass and n the mode's occupation. The dynamical matrix is taken at Q with the atoms' positions in its phases, so e already holds the phase factor through which the atoms interfere. S(Q, E) is the sum of the strengths in an energy bin, averaged over the directions of Q, and divided by N and by the bin's width. Modes under 0.1 THz are left out.

### Polymorph S9

The phonons are the learned potential's, from a supercell of 1296 atoms. In each of 40 shells of Q, 0.25 1/Å thick, 100 vectors were drawn at random. The table gives S(Q, E) in thousandths of fm² per meV and atom, averaged over ranges of Q in 1/Å. Empty rows are skipped. Below the optical modes the scattering comes from few of the vectors, and is the least sure. Warming fills the low modes, but its thermal factor also weakens every one-phonon line, so the warm spectrum can lie under the cold one at high energies.

| Energy (meV) | 20 K, Q 0 to 2 | 20 K, Q 2 to 4 | 20 K, Q 4 to 6 | 20 K, Q 6 to 8 | 20 K, Q 8 to 10 | 300 K, Q 2 to 10 |
| --- | --- | --- | --- | --- | --- | --- |
| 0.0 to 0.7 | 0.0 | 5.5 | 0.3 | 20.7 | 13.5 | 76.9 |
| 0.7 to 1.3 | 2.0 | 15.1 | 49.1 | 97.1 | 106.4 | 345.9 |
| 1.3 to 2.0 | 2.4 | 25.8 | 76.9 | 118.8 | 178.0 | 458.6 |
| 2.0 to 2.6 | 2.8 | 30.9 | 111.0 | 149.4 | 218.8 | 494.5 |
| 2.6 to 3.3 | 6.6 | 75.7 | 171.5 | 311.0 | 489.2 | 825.4 |
| 3.3 to 3.9 | 6.8 | 85.4 | 240.5 | 388.1 | 566.6 | 913.5 |
| 3.9 to 4.6 | 6.0 | 74.5 | 182.0 | 334.9 | 473.1 | 682.5 |
| 4.6 to 5.2 | 9.5 | 84.5 | 215.3 | 384.3 | 579.4 | 647.0 |
| 5.2 to 5.9 | 8.4 | 81.7 | 226.1 | 380.3 | 578.4 | 631.7 |
| 5.9 to 6.5 | 9.7 | 89.6 | 236.1 | 426.6 | 604.7 | 655.2 |
| 6.5 to 7.2 | 10.1 | 93.4 | 229.1 | 453.4 | 636.8 | 623.3 |
| 7.2 to 7.8 | 8.9 | 78.6 | 203.5 | 363.8 | 572.8 | 507.8 |
| 7.8 to 8.5 | 10.8 | 92.6 | 235.8 | 403.3 | 582.5 | 527.4 |
| 8.5 to 9.1 | 12.6 | 101.9 | 260.5 | 448.0 | 688.0 | 573.8 |
| 9.1 to 9.8 | 11.1 | 90.0 | 234.3 | 417.5 | 619.1 | 501.6 |
| 9.8 to 10.4 | 13.3 | 101.3 | 270.7 | 453.2 | 710.9 | 545.9 |
| 10.4 to 11.1 | 13.6 | 108.5 | 270.6 | 478.0 | 733.4 | 542.5 |
| 11.1 to 11.7 | 12.9 | 98.1 | 257.3 | 454.9 | 671.3 | 476.1 |
| 11.7 to 12.4 | 12.1 | 99.3 | 260.1 | 464.1 | 682.9 | 454.1 |
| 12.4 to 13.0 | 9.7 | 76.3 | 201.3 | 363.2 | 551.4 | 360.2 |
| 13.0 to 13.7 | 11.1 | 81.5 | 215.4 | 387.9 | 551.4 | 357.0 |
| 13.7 to 14.3 | 12.9 | 93.2 | 249.4 | 429.7 | 640.2 | 394.4 |
| 14.3 to 15.0 | 11.2 | 74.8 | 193.6 | 358.9 | 513.6 | 316.5 |
| 15.0 to 15.6 | 10.2 | 68.9 | 186.5 | 318.9 | 477.4 | 292.4 |
| 15.6 to 16.3 | 7.1 | 45.8 | 126.4 | 218.6 | 333.7 | 203.3 |
| 16.3 to 16.9 | 11.1 | 67.3 | 174.8 | 332.6 | 470.4 | 288.6 |
| 16.9 to 17.6 | 12.2 | 73.8 | 195.1 | 362.3 | 545.0 | 307.5 |
| 17.6 to 18.2 | 9.1 | 56.0 | 140.8 | 254.2 | 395.3 | 216.0 |
| 18.2 to 18.9 | 14.4 | 92.4 | 239.1 | 414.1 | 629.0 | 346.2 |
| 18.9 to 19.5 | 13.7 | 83.9 | 222.0 | 399.6 | 607.4 | 323.6 |
| 19.5 to 20.2 | 13.6 | 87.3 | 216.8 | 383.7 | 580.3 | 307.3 |
| 20.2 to 20.8 | 10.7 | 67.8 | 154.4 | 286.2 | 413.5 | 215.6 |
| 20.8 to 21.5 | 8.8 | 46.3 | 113.6 | 212.7 | 318.9 | 156.5 |
| 21.5 to 22.1 | 6.3 | 35.7 | 91.3 | 158.1 | 242.2 | 115.2 |
| 22.1 to 22.8 | 4.7 | 24.9 | 65.1 | 127.4 | 173.9 | 84.2 |
| 22.8 to 23.4 | 7.7 | 42.9 | 102.5 | 195.5 | 259.1 | 125.1 |
| 23.4 to 24.1 | 12.8 | 65.3 | 157.1 | 290.9 | 410.5 | 189.4 |
| 24.1 to 24.7 | 2.0 | 10.5 | 26.7 | 45.8 | 63.5 | 31.0 |
| 24.7 to 25.4 | 0.1 | 1.5 | 3.4 | 9.3 | 7.9 | 4.4 |

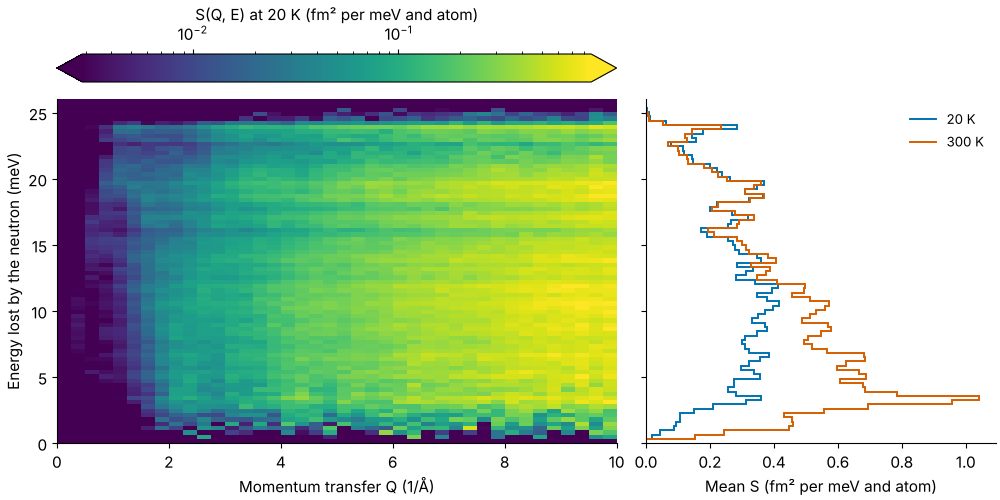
The coherent one-phonon scattering by a powder of S9 at 20 K (left, on a logarithmic scale), and its mean over Q from 2 to 10 1/Å at two temperatures (right). The speckle comes from sampling 100 vectors in each shell of Q.

These are the peaks of the mean spectrum at 20 K. A peak is a bin, 0.33 meV wide, that stands over three combined standard errors above the dip between it and any higher one. The search starts after the first bin that lies wholly above 0.1 THz, and at most the ten highest are listed.

| Energy (meV) | THz | S (fm² per meV and atom) | Standard error of S over ten batches of directions |
| --- | --- | --- | --- |
| 3.4 | 0.83 | 0.3594 | ±0.0091 |
| 5.0 | 1.22 | 0.3567 | ±0.0102 |
| 6.7 | 1.61 | 0.3858 | ±0.0046 |
| 8.6 | 2.08 | 0.3781 | ±0.0066 |
| 10.6 | 2.56 | 0.4154 | ±0.0057 |
| 11.9 | 2.87 | 0.4135 | ±0.0037 |
| 13.2 | 3.19 | 0.3338 | ±0.0079 |
| 13.8 | 3.34 | 0.3606 | ±0.0069 |
| 18.7 | 4.52 | 0.3667 | ±0.0086 |
| 19.7 | 4.76 | 0.3702 | ±0.0064 |

### Limits

As a test, six supercells were drawn from the harmonic phonons' own distribution of displacements, with zero-point motion. This is the rms force that the harmonic constants miss in them, as a share of the whole, at the first of 100, 300 and 600 K where it passes 40%. The test's supercell is smaller than the phonons', and has harmonic constants of its own. A large share need not shift an element's mean frequency much.

| T (K) | All atoms of S9 | Cl | Ge | Sr |
| --- | --- | --- | --- | --- |
| 300 | 33% | 42% | 26% | 32% |
| 600 | 54% | 68% | 39% | 52% |

The bars cover the sampling alone. Incoherent scattering, absorption, scattering by several phonons and the modes' widths are left out, as is which Q and E an instrument can reach. In S9 54% of the rms force at 600 K isn't harmonic, so its values at that temperature and above are rough. For Cl in S9 42% of the rms force isn't harmonic at 300 K, so that element's motion is rough from there. No separate long-range electric term is added to the phonons, so the splitting of longitudinal from transverse optical modes is missing at Γ and rough near it.

## Powder patterns and thermal motion of polymorph S9

DFT here is VASP in r²SCAN+rVV10.

The phonons here are calculated in the learned interatomic potential that was used for the structure search.

A powder pattern is how a laboratory would recognise the phase. The lines' places follow from the cell by Bragg's law, λ = 2d sin θ, and their strengths from the structure factor F = Σ f·exp(−2π² g·U·g)·exp(2πi g·r), summed over the atoms. Here g is the reciprocal vector of length 1/d, r an atom's place, U its tensor of mean square displacements, and f its scattering strength. For X-rays f starts at the atomic number and falls with sin θ/λ, and for neutrons it's a fixed length, which doesn't grow with the atomic number. Both come from standard tables for neutral, natural atoms. The wavelength is set to λ = 1.5406 Å (copper Kα₁) throughout.

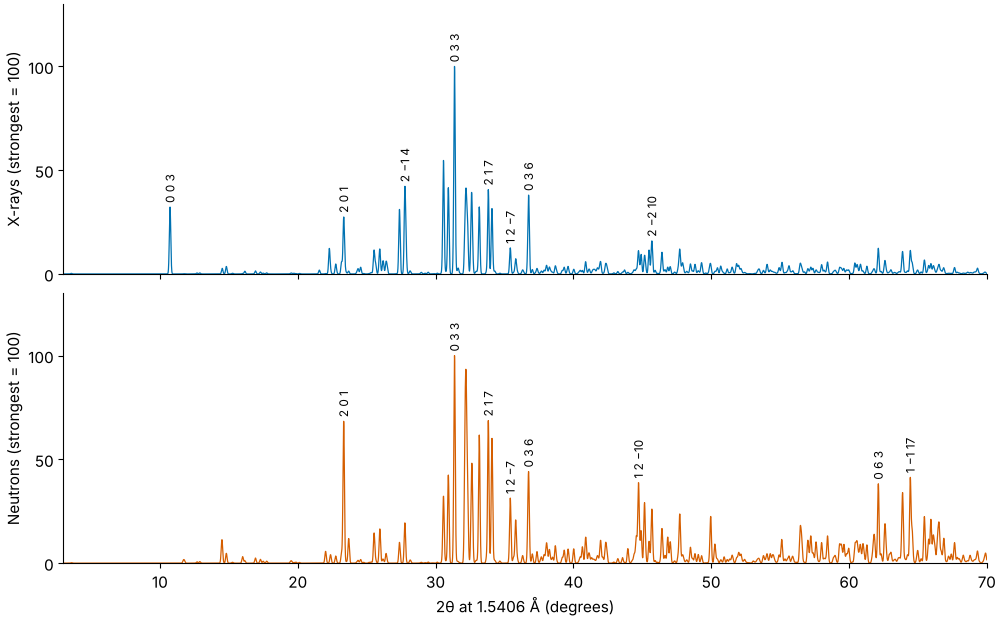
The calculated powder pattern of S9, for X-rays (top) and neutrons (bottom). Lines are given a full width of 0.12°, and some strong peaks are labelled, in the conventional cell of S9, by the reflection that adds the most at their top.

### Polymorph S9

DFT's static cell, in P1, has a = 7.545, b = 9.065 and c = 24.740 Å, with α = 90.0°, β = 82.2° and γ = 90.0°. The thermal strain comes from the learned potential's phonons in twelve strained cells. To first order it is the elastic compliance times Σ E·γ/V, where E is a mode's energy with its zero-point part, γ its Grüneisen tensor and V the volume. At 300 K that gives 0.97%, 0.47% and 0.72% along a, b and c. The cell then has a = 7.619, b = 9.107 and c = 24.919 Å, with α = 90.0°, β = 82.4° and γ = 90.0°, which is 2.2% larger in volume. The fractional coordinates are left as DFT's.

#### Thermal motion

An atom of mass m has U = Σ E·e·e*/(m·ω²), averaged over the mesh's wave vectors and summed over the branches, where E is a mode's energy with its zero-point part and e the atom's part of its eigenvector. These come from the learned potential's harmonic phonons, on a mesh of 10×8×4. A finite mesh misses a little of the longest waves' motion. At 300 K the distinct sites have the following, in Å², with B = 8π²U for the mean.

| Element and Wyckoff letter | x | y | z | Least U | Middle | Greatest | Mean U | B |
| --- | --- | --- | --- | --- | --- | --- | --- | --- |
| Cl a | 0.1451 | 0.6697 | 0.6879 | 0.0126 | 0.0137 | 0.0461 | 0.0241 | 1.90 |
| Cl a | 0.0699 | 0.1693 | 0.9645 | 0.0126 | 0.0137 | 0.0461 | 0.0241 | 1.90 |
| Cl a | 0.7025 | 0.8233 | 0.6888 | 0.0125 | 0.0132 | 0.0681 | 0.0313 | 2.47 |
| Cl a | 0.5128 | 0.3227 | 0.9631 | 0.0125 | 0.0132 | 0.0681 | 0.0313 | 2.47 |
| Cl a | 0.8809 | 0.6698 | 0.3565 | 0.0125 | 0.0130 | 0.0291 | 0.0182 | 1.44 |
| Cl a | 0.7657 | 0.1681 | 0.6280 | 0.0132 | 0.0138 | 0.0340 | 0.0203 | 1.60 |
| Cl a | 0.3005 | 0.8264 | 0.3565 | 0.0126 | 0.0131 | 0.0287 | 0.0181 | 1.43 |
| Cl a | 0.1846 | 0.3246 | 0.6277 | 0.0128 | 0.0133 | 0.0412 | 0.0224 | 1.77 |
| Cl a | 0.4438 | 0.6676 | 0.0243 | 0.0132 | 0.0138 | 0.0340 | 0.0203 | 1.61 |
| Cl a | 0.3289 | 0.1697 | 0.2958 | 0.0125 | 0.0130 | 0.0291 | 0.0182 | 1.44 |
| Cl a | 0.0242 | 0.8244 | 0.0245 | 0.0127 | 0.0133 | 0.0412 | 0.0224 | 1.77 |
| Cl a | 0.9092 | 0.3262 | 0.2959 | 0.0126 | 0.0131 | 0.0287 | 0.0181 | 1.43 |
| Ge a | 0.1092 | 0.5567 | 0.8701 | 0.0092 | 0.0106 | 0.0174 | 0.0124 | 0.98 |
| Ge a | 0.6131 | 0.4441 | 0.7810 | 0.0092 | 0.0114 | 0.0164 | 0.0123 | 0.97 |
| Ge a | 0.6000 | 0.9440 | 0.8714 | 0.0091 | 0.0114 | 0.0164 | 0.0123 | 0.97 |
| Ge a | 0.1045 | 0.0568 | 0.7821 | 0.0092 | 0.0106 | 0.0174 | 0.0124 | 0.98 |
| Ge a | 0.7458 | 0.5526 | 0.5357 | 0.0086 | 0.0105 | 0.0202 | 0.0131 | 1.04 |
| Ge a | 0.3146 | 0.4425 | 0.4477 | 0.0086 | 0.0109 | 0.0198 | 0.0131 | 1.03 |
| Ge a | 0.2791 | 0.9421 | 0.5353 | 0.0085 | 0.0106 | 0.0185 | 0.0125 | 0.99 |
| Ge a | 0.7841 | 0.0527 | 0.4477 | 0.0086 | 0.0111 | 0.0188 | 0.0128 | 1.01 |
| Ge a | 0.4253 | 0.5525 | 0.2047 | 0.0086 | 0.0111 | 0.0188 | 0.0128 | 1.01 |
| Ge a | 0.9304 | 0.4423 | 0.1169 | 0.0085 | 0.0106 | 0.0185 | 0.0125 | 0.99 |
| Ge a | 0.8948 | 0.9425 | 0.2047 | 0.0086 | 0.0109 | 0.0198 | 0.0131 | 1.04 |
| Ge a | 0.4639 | 0.0527 | 0.1165 | 0.0086 | 0.0106 | 0.0202 | 0.0131 | 1.03 |
| Sr a | 0.0896 | 0.4966 | 0.9958 | 0.0107 | 0.0148 | 0.0314 | 0.0190 | 1.50 |
| Sr a | 0.4287 | 0.9984 | 0.9944 | 0.0108 | 0.0149 | 0.0281 | 0.0179 | 1.41 |
| Sr a | 0.0027 | 0.8849 | 0.9051 | 0.0096 | 0.0137 | 0.0254 | 0.0162 | 1.28 |
| Sr a | 0.6870 | 0.1133 | 0.7506 | 0.0094 | 0.0127 | 0.0293 | 0.0171 | 1.35 |
| Sr a | 0.5261 | 0.6135 | 0.9018 | 0.0094 | 0.0127 | 0.0293 | 0.0171 | 1.35 |
| Sr a | 0.2116 | 0.3845 | 0.7469 | 0.0096 | 0.0137 | 0.0254 | 0.0162 | 1.28 |
| Sr a | 0.3422 | 0.2239 | 0.8637 | 0.0105 | 0.0115 | 0.0150 | 0.0123 | 0.97 |
| Sr a | 0.8444 | 0.2798 | 0.8673 | 0.0116 | 0.0153 | 0.0193 | 0.0154 | 1.22 |
| Sr a | 0.3692 | 0.7794 | 0.7849 | 0.0116 | 0.0153 | 0.0193 | 0.0154 | 1.22 |
| Sr a | 0.8711 | 0.7231 | 0.7887 | 0.0105 | 0.0115 | 0.0150 | 0.0123 | 0.97 |
| Sr a | 0.7832 | 0.4986 | 0.6578 | 0.0108 | 0.0149 | 0.0281 | 0.0179 | 1.41 |
| Sr a | 0.1218 | 0.9953 | 0.6565 | 0.0107 | 0.0148 | 0.0314 | 0.0190 | 1.50 |
| Sr a | 0.6952 | 0.8844 | 0.5694 | 0.0094 | 0.0132 | 0.0353 | 0.0193 | 1.52 |
| Sr a | 0.3648 | 0.1112 | 0.4145 | 0.0091 | 0.0132 | 0.0372 | 0.0198 | 1.57 |
| Sr a | 0.2880 | 0.6100 | 0.5691 | 0.0090 | 0.0131 | 0.0462 | 0.0228 | 1.80 |
| Sr a | 0.7692 | 0.3843 | 0.4146 | 0.0090 | 0.0132 | 0.0451 | 0.0225 | 1.77 |
| Sr a | 0.0184 | 0.2462 | 0.5212 | 0.0106 | 0.0162 | 0.0219 | 0.0163 | 1.28 |
| Sr a | 0.5098 | 0.2489 | 0.5411 | 0.0117 | 0.0146 | 0.0160 | 0.0141 | 1.12 |
| Sr a | 0.0425 | 0.7496 | 0.4628 | 0.0105 | 0.0155 | 0.0219 | 0.0160 | 1.26 |
| Sr a | 0.5518 | 0.7463 | 0.4425 | 0.0115 | 0.0147 | 0.0159 | 0.0140 | 1.11 |
| Sr a | 0.2608 | 0.4977 | 0.3262 | 0.0115 | 0.0146 | 0.0191 | 0.0151 | 1.19 |
| Sr a | 0.9488 | 0.9980 | 0.3263 | 0.0115 | 0.0146 | 0.0191 | 0.0151 | 1.19 |
| Sr a | 0.4396 | 0.8843 | 0.2377 | 0.0090 | 0.0133 | 0.0451 | 0.0225 | 1.77 |
| Sr a | 0.9243 | 0.1102 | 0.0832 | 0.0090 | 0.0131 | 0.0463 | 0.0228 | 1.80 |
| Sr a | 0.8438 | 0.6109 | 0.2379 | 0.0091 | 0.0132 | 0.0372 | 0.0199 | 1.57 |
| Sr a | 0.5147 | 0.3841 | 0.0828 | 0.0094 | 0.0132 | 0.0353 | 0.0193 | 1.52 |
| Sr a | 0.6576 | 0.2458 | 0.2097 | 0.0115 | 0.0147 | 0.0159 | 0.0140 | 1.11 |
| Sr a | 0.1670 | 0.2502 | 0.1896 | 0.0105 | 0.0155 | 0.0219 | 0.0160 | 1.26 |
| Sr a | 0.6999 | 0.7492 | 0.1113 | 0.0117 | 0.0147 | 0.0160 | 0.0141 | 1.12 |
| Sr a | 0.1910 | 0.7460 | 0.1312 | 0.0106 | 0.0162 | 0.0219 | 0.0163 | 1.28 |

| T (K) | Mean U of Cl | Mean U of Ge | Mean U of Sr |
| --- | --- | --- | --- |
| 0 | 0.0043 | 0.0022 | 0.0024 |
| 100 | 0.0084 | 0.0047 | 0.0061 |
| 200 | 0.0152 | 0.0086 | 0.0116 |
| 300 | 0.0224 | 0.0127 | 0.0172 |
| 400 | 0.0297 | 0.0168 | 0.0228 |
| 600 | 0.0442 | 0.0252 | 0.0341 |
| 900 | 0.0662 | 0.0377 | 0.0511 |

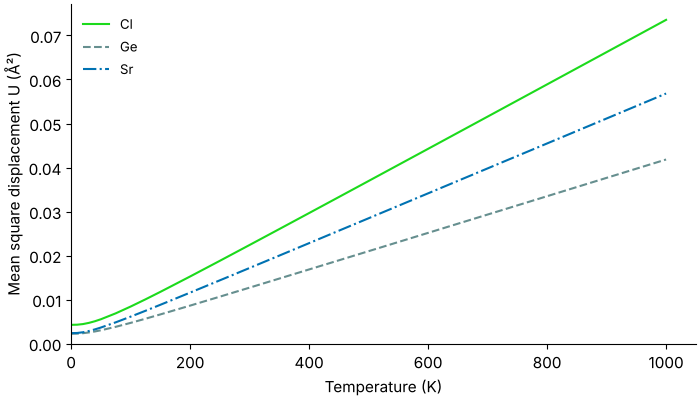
The harmonic mean square displacement along one direction in S9, averaged over directions and over each element's atoms. What remains at 0 K is zero-point motion.

#### The strongest X-ray line, worked through

For 0 3 3, d = 2.8486 Å, so 2θ = 31.38° and sin θ/λ = 0.1755 per Å. Each element's sum is over its atoms in the calculated cell of 54, and holds their phases and thermal factors.

| Element | f (electrons) | Sum, real part | Imaginary part |
| --- | --- | --- | --- |
| Cl | 12.75 | −0.661 | 0.079 |
| Ge | 26.47 | −7.406 | 1.216 |
| Sr | 31.05 | −16.887 | 2.724 |

Adding f times each sum gives |F| = 738.3 electrons. The line's strength is |F|² times the number of equivalent reflections, 2, times the Lorentz and polarisation factor (1 + cos²2θ)/(sin²θ·cos θ) = 24.6. Neutrons have the same form without the factor 1 + cos²2θ.

#### Lines

From 2θ = 3.1° to 70°, 552 distinct reflections reach 1% of the strongest for X-rays or for neutrons. These are the 150 strongest. Reflections that overlap are listed apart.

| h k l | d (Å) | 2θ (°) | Equivalents | X-ray F (electrons) | X-ray strength (strongest = 100) | Neutron F (fm) | Neutron strength (strongest = 100) |
| --- | --- | --- | --- | --- | --- | --- | --- |
| 0 0 3 | 8.2336 | 10.74 | 2 | 233.9 | 92.1 | 1.8 | 0.0 |
| 0 1 3 | 6.1085 | 14.49 | 2 | 3.1 | 0.0 | 30.7 | 6.6 |
| 0 1 −3 | 6.1066 | 14.49 | 2 | 2.9 | 0.0 | 30.6 | 6.5 |
| 1 0 −2 | 6.0944 | 14.52 | 2 | 91.9 | 7.7 | 28.1 | 5.5 |
| 1 0 3 | 5.9726 | 14.82 | 2 | 108.6 | 10.3 | 33.5 | 7.5 |
| 0 2 3 | 3.9853 | 22.29 | 2 | 213.1 | 17.2 | 4.5 | 0.1 |
| 0 2 −3 | 3.9842 | 22.30 | 2 | 213.8 | 17.3 | 4.3 | 0.1 |
| 1 0 −5 | 3.9045 | 22.76 | 2 | 186.3 | 12.6 | 42.1 | 5.1 |
| 1 0 6 | 3.8338 | 23.18 | 2 | 215.5 | 16.2 | 51.2 | 7.3 |
| 2 0 1 | 3.8086 | 23.34 | 2 | 472.1 | 76.6 | 190.9 | 100.0 |
| 0 1 6 | 3.7518 | 23.70 | 2 | 62.6 | 1.3 | 57.8 | 8.9 |
| 0 1 −6 | 3.7509 | 23.70 | 2 | 62.2 | 1.3 | 57.7 | 8.9 |
| 2 0 −2 | 3.4845 | 25.54 | 2 | 292.0 | 24.2 | 96.4 | 21.4 |
| 2 1 2 | 3.4699 | 25.65 | 2 | 151.3 | 6.5 | 22.6 | 1.2 |
| 2 −1 2 | 3.4688 | 25.66 | 2 | 149.3 | 6.3 | 21.2 | 1.0 |
| 2 0 4 | 3.4295 | 25.96 | 2 | 177.4 | 8.6 | 82.9 | 15.4 |
| 1 0 −6 | 3.4292 | 25.96 | 2 | 260.1 | 18.6 | 63.1 | 8.9 |
| 2 1 −1 | 3.3971 | 26.21 | 2 | 152.5 | 6.3 | 19.6 | 0.8 |
| −2 1 1 | 3.3965 | 26.22 | 2 | 158.1 | 6.7 | 19.5 | 0.8 |
| 1 0 7 | 3.3724 | 26.41 | 2 | 234.5 | 14.6 | 57.1 | 7.1 |
| 2 1 −2 | 3.2546 | 27.38 | 2 | 426.8 | 44.7 | 62.7 | 7.9 |
| −2 1 2 | 3.2542 | 27.38 | 2 | 424.9 | 44.3 | 62.4 | 7.9 |
| 2 1 4 | 3.2100 | 27.77 | 2 | 480.7 | 55.1 | 85.6 | 14.4 |
| 2 −1 4 | 3.2090 | 27.78 | 2 | 479.6 | 54.8 | 85.3 | 14.3 |
| −1 2 4 | 3.2001 | 27.86 | 2 | 254.8 | 15.4 | 13.8 | 0.4 |
| 1 2 −4 | 3.1999 | 27.86 | 2 | 253.8 | 15.2 | 13.7 | 0.4 |
| 2 2 1 | 2.9220 | 30.57 | 2 | 634.8 | 78.2 | 124.2 | 25.3 |
| 2 −2 1 | 2.9209 | 30.58 | 2 | 638.0 | 78.9 | 125.1 | 25.6 |
| −1 1 7 | 2.8890 | 30.93 | 2 | 552.1 | 57.7 | 142.8 | 32.7 |
| 1 1 −7 | 2.8888 | 30.93 | 2 | 552.6 | 57.8 | 142.8 | 32.7 |
| 1 1 8 | 2.8500 | 31.36 | 2 | 489.8 | 44.1 | 124.5 | 24.2 |
| 1 −1 8 | 2.8492 | 31.37 | 2 | 490.0 | 44.1 | 124.4 | 24.2 |
| 0 3 3 | 2.8486 | 31.38 | 2 | 738.3 | 100.0 | 187.9 | 55.1 |
| 0 3 −3 | 2.8480 | 31.39 | 2 | 737.6 | 99.8 | 187.7 | 55.0 |
| 2 0 −5 | 2.8252 | 31.64 | 2 | 205.7 | 7.6 | 24.7 | 0.9 |
| 1 3 −1 | 2.7833 | 32.13 | 2 | 412.3 | 29.6 | 168.5 | 42.4 |
| −1 3 1 | 2.7829 | 32.14 | 2 | 413.9 | 29.8 | 168.8 | 42.6 |
| 1 3 2 | 2.7764 | 32.22 | 2 | 525.1 | 47.8 | 197.5 | 58.0 |
| 1 −3 2 | 2.7755 | 32.23 | 2 | 525.3 | 47.8 | 197.7 | 58.0 |
| 2 2 −2 | 2.7675 | 32.32 | 2 | 403.3 | 28.0 | 136.0 | 27.3 |
| 2 0 7 | 2.7670 | 32.33 | 2 | 189.7 | 6.2 | 15.1 | 0.3 |
| −2 2 2 | 2.7670 | 32.33 | 2 | 406.5 | 28.4 | 136.9 | 27.7 |
| 0 0 9 | 2.7445 | 32.60 | 2 | 711.3 | 85.5 | 171.8 | 42.9 |
| 2 2 4 | 2.7401 | 32.65 | 2 | 369.9 | 23.0 | 129.0 | 24.1 |
| 2 −2 4 | 2.7388 | 32.67 | 2 | 366.5 | 22.6 | 128.0 | 23.7 |
| 2 1 −5 | 2.6984 | 33.17 | 2 | 530.4 | 45.8 | 185.6 | 48.5 |
| −2 1 5 | 2.6983 | 33.17 | 2 | 529.2 | 45.6 | 185.2 | 48.3 |
| 2 1 7 | 2.6479 | 33.82 | 2 | 611.8 | 58.4 | 200.2 | 54.4 |
| 2 −1 7 | 2.6472 | 33.83 | 2 | 611.1 | 58.2 | 200.0 | 54.3 |
| 0 1 9 | 2.6280 | 34.09 | 2 | 527.0 | 42.6 | 184.3 | 45.5 |
| 0 1 −9 | 2.6276 | 34.09 | 2 | 524.8 | 42.2 | 183.6 | 45.1 |
| −1 2 7 | 2.5321 | 35.42 | 2 | 335.2 | 15.8 | 132.6 | 21.9 |
| 1 2 −7 | 2.5317 | 35.43 | 2 | 336.1 | 15.9 | 132.8 | 22.0 |
| 1 2 8 | 2.5058 | 35.81 | 2 | 268.0 | 9.9 | 114.6 | 16.0 |
| 1 −2 8 | 2.5048 | 35.82 | 2 | 268.0 | 9.9 | 114.7 | 16.1 |
| 3 0 4 | 2.4469 | 36.70 | 2 | 296.3 | 11.5 | 105.4 | 13.0 |
| 0 3 6 | 2.4436 | 36.75 | 2 | 611.9 | 48.7 | 158.7 | 29.4 |
| 0 3 −6 | 2.4429 | 36.76 | 2 | 611.9 | 48.7 | 158.9 | 29.4 |
| 3 0 −2 | 2.4052 | 37.36 | 2 | 236.8 | 7.0 | 87.8 | 8.7 |
| 2 0 10 | 2.2049 | 40.90 | 2 | 268.3 | 7.4 | 83.2 | 6.7 |
| 3 0 −5 | 2.1318 | 42.36 | 2 | 257.3 | 6.3 | 77.9 | 5.5 |
| 0 0 12 | 2.0584 | 43.95 | 2 | 156.1 | 2.1 | 114.0 | 11.0 |
| −1 4 4 | 2.0314 | 44.57 | 2 | 173.5 | 2.5 | 106.8 | 9.4 |
| 1 4 −4 | 2.0313 | 44.57 | 2 | 173.7 | 2.6 | 106.6 | 9.4 |
| −1 2 10 | 2.0253 | 44.71 | 2 | 370.5 | 11.5 | 162.6 | 21.7 |
| 1 2 −10 | 2.0250 | 44.72 | 2 | 371.2 | 11.6 | 163.0 | 21.8 |
| 1 4 5 | 2.0234 | 44.75 | 2 | 257.7 | 5.6 | 121.2 | 12.0 |
| 1 −4 5 | 2.0226 | 44.77 | 2 | 256.7 | 5.5 | 120.8 | 12.0 |
| −2 2 8 | 2.0165 | 44.92 | 2 | 394.9 | 13.0 | 121.0 | 11.9 |
| 2 2 −8 | 2.0164 | 44.92 | 2 | 389.3 | 12.6 | 119.9 | 11.7 |
| 1 2 11 | 2.0064 | 45.15 | 2 | 362.1 | 10.8 | 163.7 | 21.6 |
| 1 −2 11 | 2.0057 | 45.17 | 2 | 362.5 | 10.8 | 164.1 | 21.7 |
| 0 4 6 | 1.9926 | 45.48 | 2 | 451.0 | 16.4 | 101.3 | 8.2 |
| 0 4 −6 | 1.9921 | 45.50 | 2 | 451.5 | 16.5 | 101.3 | 8.2 |
| 2 2 10 | 1.9849 | 45.67 | 2 | 442.6 | 15.7 | 130.5 | 13.5 |
| 2 −2 10 | 1.9841 | 45.69 | 2 | 443.2 | 15.7 | 130.9 | 13.6 |
| 3 1 −6 | 1.9828 | 45.72 | 2 | 335.3 | 9.0 | 105.6 | 8.8 |
| −3 1 6 | 1.9827 | 45.72 | 2 | 334.2 | 8.9 | 106.1 | 8.9 |
| 2 4 1 | 1.9545 | 46.42 | 2 | 435.7 | 14.7 | 130.4 | 13.1 |
| 2 −4 1 | 1.9539 | 46.44 | 2 | 433.4 | 14.5 | 129.9 | 13.0 |
| 3 3 0 | 1.9381 | 46.84 | 2 | 248.8 | 4.7 | 114.5 | 9.9 |
| 3 −3 0 | 1.9374 | 46.85 | 2 | 251.3 | 4.8 | 115.1 | 10.0 |
| 3 3 3 | 1.9309 | 47.02 | 2 | 119.1 | 1.1 | 89.5 | 6.0 |
| 3 −3 3 | 1.9301 | 47.04 | 2 | 117.3 | 1.0 | 89.3 | 6.0 |
| 4 0 2 | 1.9043 | 47.72 | 2 | 594.3 | 25.6 | 211.6 | 32.9 |
| 2 4 4 | 1.8972 | 47.91 | 2 | 286.6 | 5.9 | 49.6 | 1.8 |
| 2 −4 4 | 1.8964 | 47.93 | 2 | 289.5 | 6.0 | 50.0 | 1.8 |
| 4 0 −1 | 1.8639 | 48.82 | 2 | 380.6 | 10.0 | 88.7 | 5.6 |
| 4 0 5 | 1.8469 | 49.30 | 2 | 430.2 | 12.5 | 86.0 | 5.1 |
| −1 4 7 | 1.8238 | 49.97 | 2 | 212.2 | 2.9 | 134.0 | 12.2 |
| 1 4 −7 | 1.8235 | 49.97 | 2 | 211.8 | 2.9 | 133.8 | 12.2 |
| 1 4 8 | 1.8141 | 50.25 | 2 | 96.3 | 0.6 | 104.4 | 7.3 |
| 1 −4 8 | 1.8133 | 50.28 | 2 | 94.1 | 0.6 | 103.9 | 7.3 |
| 1 5 −1 | 1.7623 | 51.84 | 2 | 314.3 | 5.9 | 36.9 | 0.9 |
| −1 5 1 | 1.7621 | 51.84 | 2 | 315.3 | 6.0 | 37.1 | 0.9 |
| −1 2 13 | 1.6641 | 55.15 | 2 | 341.3 | 6.1 | 75.8 | 3.3 |
| 1 2 −13 | 1.6638 | 55.16 | 2 | 339.9 | 6.0 | 75.2 | 3.3 |
| 3 2 −9 | 1.6285 | 56.46 | 2 | 326.1 | 5.3 | 138.5 | 10.7 |
| −3 2 9 | 1.6285 | 56.46 | 2 | 324.5 | 5.2 | 138.1 | 10.6 |
| 3 4 −3 | 1.6262 | 56.55 | 2 | 259.8 | 3.3 | 123.0 | 8.4 |
| −3 4 3 | 1.6258 | 56.56 | 2 | 259.6 | 3.3 | 122.9 | 8.4 |
| 2 5 −2 | 1.6143 | 57.00 | 2 | 248.2 | 3.0 | 113.8 | 7.1 |
| −2 5 2 | 1.6140 | 57.01 | 2 | 248.6 | 3.0 | 114.3 | 7.2 |
| 2 5 4 | 1.6089 | 57.21 | 2 | 297.3 | 4.2 | 122.1 | 8.1 |
| 2 −5 4 | 1.6083 | 57.23 | 2 | 299.7 | 4.3 | 122.7 | 8.2 |
| 3 2 12 | 1.5994 | 57.58 | 2 | 173.0 | 1.4 | 103.3 | 5.8 |
| 3 −2 12 | 1.5989 | 57.60 | 2 | 173.6 | 1.4 | 103.8 | 5.8 |
| 4 3 −1 | 1.5886 | 58.01 | 2 | 332.4 | 5.1 | 106.6 | 6.1 |
| −4 3 1 | 1.5882 | 58.03 | 2 | 330.0 | 5.1 | 104.6 | 5.8 |
| 4 3 5 | 1.5781 | 58.43 | 2 | 411.7 | 7.8 | 135.4 | 9.7 |
| 4 −3 5 | 1.5775 | 58.46 | 2 | 416.0 | 7.9 | 137.4 | 10.0 |
| 4 3 6 | 1.5544 | 59.41 | 2 | 253.2 | 2.8 | 105.0 | 5.7 |
| 4 0 11 | 1.5495 | 59.62 | 2 | 394.4 | 6.8 | 131.7 | 8.9 |
| 2 5 −5 | 1.5309 | 60.42 | 2 | 384.0 | 6.3 | 85.9 | 3.7 |
| −2 5 5 | 1.5308 | 60.42 | 2 | 390.3 | 6.5 | 87.5 | 3.8 |
| 0 5 9 | 1.5178 | 60.99 | 2 | 161.7 | 1.1 | 116.4 | 6.7 |
| 0 5 −9 | 1.5174 | 61.01 | 2 | 160.0 | 1.1 | 116.0 | 6.7 |
| 4 3 −4 | 1.5112 | 61.29 | 2 | 347.2 | 5.0 | 110.1 | 6.0 |
| −4 3 4 | 1.5109 | 61.30 | 2 | 356.2 | 5.2 | 113.7 | 6.4 |
| 2 0 16 | 1.5001 | 61.79 | 2 | 235.7 | 2.2 | 116.8 | 6.6 |
| 3 4 9 | 1.4991 | 61.84 | 2 | 206.7 | 1.7 | 119.6 | 6.9 |
| 3 −4 9 | 1.4983 | 61.88 | 2 | 205.4 | 1.7 | 119.2 | 6.9 |
| 4 3 8 | 1.4933 | 62.11 | 2 | 480.1 | 9.2 | 151.2 | 11.0 |
| 0 6 3 | 1.4928 | 62.13 | 2 | 450.5 | 8.1 | 197.7 | 18.8 |
| 4 −3 8 | 1.4927 | 62.13 | 2 | 476.1 | 9.0 | 150.0 | 10.8 |
| 0 6 −3 | 1.4926 | 62.14 | 2 | 451.1 | 8.1 | 197.9 | 18.9 |
| 1 6 −1 | 1.4831 | 62.58 | 2 | 370.5 | 5.4 | 130.0 | 8.1 |
| −1 6 1 | 1.4830 | 62.59 | 2 | 371.1 | 5.4 | 130.2 | 8.1 |
| 1 6 2 | 1.4821 | 62.63 | 2 | 339.4 | 4.5 | 120.2 | 6.9 |
| 1 −6 2 | 1.4818 | 62.64 | 2 | 340.8 | 4.6 | 120.5 | 6.9 |
| −1 1 16 | 1.4558 | 63.89 | 2 | 541.6 | 11.0 | 210.8 | 20.6 |
| 1 1 −16 | 1.4557 | 63.90 | 2 | 543.2 | 11.1 | 211.6 | 20.7 |
| 1 1 17 | 1.4447 | 64.44 | 2 | 533.1 | 10.5 | 209.5 | 20.1 |
| 1 −1 17 | 1.4445 | 64.45 | 2 | 535.4 | 10.6 | 210.8 | 20.3 |
| −2 2 14 | 1.4445 | 64.45 | 2 | 348.3 | 4.5 | 146.5 | 9.8 |
| 2 2 −14 | 1.4444 | 64.46 | 2 | 349.8 | 4.5 | 146.8 | 9.9 |
| 2 2 16 | 1.4250 | 65.44 | 2 | 286.8 | 2.9 | 124.8 | 7.0 |
| 2 −2 16 | 1.4246 | 65.46 | 2 | 285.2 | 2.9 | 124.0 | 6.9 |
| −1 5 10 | 1.4186 | 65.78 | 2 | 396.3 | 5.5 | 137.8 | 8.4 |
| 1 5 −10 | 1.4183 | 65.79 | 2 | 395.0 | 5.5 | 137.4 | 8.4 |
| −2 5 8 | 1.4155 | 65.94 | 2 | 441.0 | 6.8 | 190.7 | 16.1 |
| 2 5 −8 | 1.4154 | 65.94 | 2 | 440.4 | 6.8 | 190.5 | 16.1 |
| 4 0 −10 | 1.4126 | 66.09 | 2 | 383.8 | 5.1 | 162.8 | 11.7 |
| −1 4 13 | 1.4062 | 66.43 | 2 | 280.6 | 2.7 | 134.5 | 7.9 |
| 1 4 −13 | 1.4058 | 66.45 | 2 | 281.6 | 2.7 | 134.8 | 8.0 |
| 2 5 10 | 1.4046 | 66.52 | 2 | 385.5 | 5.1 | 172.0 | 12.9 |
| 2 −5 10 | 1.4039 | 66.55 | 2 | 383.2 | 5.0 | 171.6 | 12.9 |
| 1 4 14 | 1.3980 | 66.87 | 2 | 297.2 | 3.0 | 143.5 | 8.9 |
| 1 −4 14 | 1.3975 | 66.90 | 2 | 298.2 | 3.0 | 143.8 | 9.0 |
| 4 0 14 | 1.3835 | 67.66 | 2 | 435.0 | 6.3 | 166.6 | 11.9 |

### Limits

As a test, six supercells were drawn from the harmonic phonons' own distribution of displacements, with zero-point motion. This is the rms force that the harmonic constants miss in them, as a share of the whole, at the first of 100, 300 and 600 K where it passes 40%. The test's supercell is smaller than the phonons', and has harmonic constants of its own. A large share need not shift an element's mean frequency much.

| T (K) | All atoms of S9 | Cl | Ge | Sr |
| --- | --- | --- | --- | --- |
| 300 | 33% | 42% | 26% | 32% |
| 600 | 54% | 68% | 39% | 52% |

Texture, absorption, anomalous scattering and diffuse scattering are left out. In S9 54% of the rms force at 600 K isn't harmonic, so its values at that temperature and above are rough. For Cl in S9 42% of the rms force isn't harmonic at 300 K, so that element's motion is rough from there. No separate long-range electric term is added to the phonons, so the splitting of longitudinal from transverse optical modes is missing at Γ and rough near it.

## Local structure and the atoms' vibrations of polymorph S9

The phonons here are calculated in the learned interatomic potential that was used for the structure search.

Total scattering and X-ray absorption fine structure see distances between atoms, blurred by vibration. Neighbours tend to move together, so the blur is less than their separate motions would give. For two atoms joined by the unit vector d, the mean square relative displacement is σ² = d·U₁·d + d·U₂·d − 2⟨(d·u₁)(d·u₂)⟩, where U is an atom's own mean square displacement and the last term is summed over all the phonons with their phases.

### Polymorph S9

The phonons are the learned potential's, from a supercell of 1296 atoms and a mesh of 10×8×4 wave vectors. Distances are those of its static structure, with no thermal expansion.

#### Near contacts

Each row is a set of contacts that symmetry makes equal, in the first shell of its two elements. Two elements are listed if their shortest distance is within 1.25 times the larger of their nearest-neighbour distances. A shell ends at the widest gap in their distances that begins within 1.35 times the shortest. σ² is in Å². The last column is the share of the two atoms' separate motion at 300 K that their moving together removes.

| Pair | Length (Å) | In the primitive cell | σ² at 20 K | σ² at 100 K | σ² at 200 K | σ² at 300 K | σ² at 450 K | σ² at 600 K | Correlation |
| --- | --- | --- | --- | --- | --- | --- | --- | --- | --- |
| Cl–Cl | 3.422 | 2 | 0.0055 | 0.0067 | 0.0105 | 0.0148 | 0.0216 | 0.0285 | 43% |
| Cl–Cl | 3.439 | 2 | 0.0057 | 0.0072 | 0.0115 | 0.0163 | 0.0238 | 0.0315 | 45% |
| Cl–Cl | 3.452 | 2 | 0.0058 | 0.0078 | 0.0126 | 0.0179 | 0.0263 | 0.0347 | 43% |
| Cl–Cl | 3.475 | 2 | 0.0067 | 0.0090 | 0.0149 | 0.0215 | 0.0316 | 0.0419 | 54% |
| Cl–Cl | 3.480 | 2 | 0.0070 | 0.0099 | 0.0167 | 0.0242 | 0.0357 | 0.0473 | 59% |
| Cl–Cl | 3.592 | 2 | 0.0082 | 0.0135 | 0.0238 | 0.0348 | 0.0516 | 0.0685 | 60% |
| Cl–Cl | 4.432 | 2 | 0.0145 | 0.0357 | 0.0680 | 0.1011 | 0.1509 | 0.2010 | 7% |
| Cl–Cl | 4.563 | 2 | 0.0121 | 0.0256 | 0.0480 | 0.0711 | 0.1060 | 0.1410 | 5% |
| Cl–Cl | 4.574 | 2 | 0.0105 | 0.0198 | 0.0363 | 0.0535 | 0.0796 | 0.1058 | 7% |
| Sr–Cl | 3.002 | 2 | 0.0042 | 0.0054 | 0.0086 | 0.0122 | 0.0179 | 0.0237 | 45% |
| Sr–Cl | 3.004 | 2 | 0.0043 | 0.0057 | 0.0093 | 0.0132 | 0.0194 | 0.0257 | 48% |
| Sr–Cl | 3.012 | 2 | 0.0042 | 0.0055 | 0.0088 | 0.0125 | 0.0184 | 0.0243 | 44% |
| Sr–Cl | 3.016 | 2 | 0.0043 | 0.0056 | 0.0090 | 0.0129 | 0.0189 | 0.0251 | 44% |
| Sr–Cl | 3.017 | 2 | 0.0043 | 0.0055 | 0.0089 | 0.0128 | 0.0187 | 0.0247 | 44% |
| Sr–Cl | 3.020 | 2 | 0.0045 | 0.0059 | 0.0097 | 0.0139 | 0.0205 | 0.0271 | 46% |
| Sr–Cl | 3.020 | 2 | 0.0045 | 0.0060 | 0.0097 | 0.0140 | 0.0205 | 0.0271 | 47% |
| Sr–Cl | 3.022 | 2 | 0.0045 | 0.0060 | 0.0098 | 0.0141 | 0.0207 | 0.0274 | 47% |
| Sr–Cl | 3.026 | 2 | 0.0044 | 0.0058 | 0.0094 | 0.0135 | 0.0198 | 0.0262 | 44% |
| Sr–Cl | 3.028 | 2 | 0.0044 | 0.0060 | 0.0099 | 0.0141 | 0.0208 | 0.0275 | 45% |
| Sr–Cl | 3.031 | 2 | 0.0044 | 0.0059 | 0.0097 | 0.0139 | 0.0204 | 0.0270 | 43% |
| Sr–Cl | 3.033 | 2 | 0.0045 | 0.0061 | 0.0101 | 0.0145 | 0.0212 | 0.0281 | 43% |
| Sr–Cl | 3.039 | 2 | 0.0045 | 0.0062 | 0.0103 | 0.0148 | 0.0217 | 0.0288 | 46% |
| Sr–Cl | 3.058 | 2 | 0.0047 | 0.0069 | 0.0117 | 0.0169 | 0.0249 | 0.0330 | 42% |
| Sr–Cl | 3.070 | 2 | 0.0050 | 0.0074 | 0.0126 | 0.0182 | 0.0268 | 0.0356 | 38% |
| Sr–Cl | 3.073 | 2 | 0.0051 | 0.0080 | 0.0138 | 0.0200 | 0.0296 | 0.0392 | 33% |
| Sr–Cl | 3.078 | 2 | 0.0051 | 0.0078 | 0.0134 | 0.0195 | 0.0288 | 0.0382 | 34% |
| Sr–Cl | 3.091 | 2 | 0.0052 | 0.0078 | 0.0133 | 0.0193 | 0.0285 | 0.0378 | 33% |
| Sr–Cl | 3.092 | 2 | 0.0051 | 0.0076 | 0.0129 | 0.0187 | 0.0277 | 0.0367 | 31% |
| Sr–Cl | 3.094 | 2 | 0.0051 | 0.0076 | 0.0130 | 0.0189 | 0.0279 | 0.0370 | 31% |
| Sr–Cl | 3.103 | 2 | 0.0059 | 0.0099 | 0.0175 | 0.0257 | 0.0381 | 0.0505 | 38% |
| Sr–Cl | 3.106 | 2 | 0.0051 | 0.0077 | 0.0132 | 0.0192 | 0.0283 | 0.0376 | 39% |
| Sr–Cl | 3.116 | 2 | 0.0051 | 0.0077 | 0.0132 | 0.0192 | 0.0283 | 0.0376 | 35% |
| Sr–Cl | 3.117 | 2 | 0.0051 | 0.0078 | 0.0134 | 0.0194 | 0.0287 | 0.0380 | 37% |
| Sr–Cl | 3.136 | 2 | 0.0058 | 0.0093 | 0.0163 | 0.0238 | 0.0353 | 0.0468 | 32% |
| Sr–Cl | 3.138 | 2 | 0.0058 | 0.0093 | 0.0163 | 0.0238 | 0.0352 | 0.0467 | 31% |
| Sr–Cl | 3.142 | 2 | 0.0054 | 0.0087 | 0.0152 | 0.0222 | 0.0329 | 0.0436 | 34% |
| Sr–Cl | 3.181 | 2 | 0.0064 | 0.0111 | 0.0200 | 0.0293 | 0.0435 | 0.0578 | 24% |
| Sr–Cl | 3.244 | 2 | 0.0085 | 0.0192 | 0.0361 | 0.0536 | 0.0799 | 0.1063 | 18% |
| Sr–Cl | 3.247 | 2 | 0.0072 | 0.0130 | 0.0238 | 0.0350 | 0.0520 | 0.0692 | 20% |
| Sr–Cl | 3.263 | 2 | 0.0074 | 0.0137 | 0.0252 | 0.0371 | 0.0553 | 0.0735 | 17% |
| Sr–Cl | 3.267 | 2 | 0.0079 | 0.0156 | 0.0288 | 0.0426 | 0.0634 | 0.0843 | 22% |
| Sr–Cl | 3.289 | 2 | 0.0090 | 0.0191 | 0.0359 | 0.0531 | 0.0792 | 0.1055 | 18% |
| Sr–Cl | 3.306 | 2 | 0.0080 | 0.0167 | 0.0311 | 0.0460 | 0.0686 | 0.0913 | 8% |
| Sr–Cl | 3.452 | 2 | 0.0104 | 0.0256 | 0.0489 | 0.0727 | 0.1086 | 0.1446 | −12% |
| Sr–Cl | 3.555 | 2 | 0.0139 | 0.0403 | 0.0782 | 0.1166 | 0.1745 | 0.2325 | −26% |
| Sr–Ge | 3.111 | 2 | 0.0029 | 0.0038 | 0.0062 | 0.0090 | 0.0132 | 0.0174 | 58% |
| Sr–Ge | 3.117 | 2 | 0.0029 | 0.0039 | 0.0065 | 0.0093 | 0.0136 | 0.0180 | 58% |
| Sr–Ge | 3.123 | 2 | 0.0029 | 0.0038 | 0.0063 | 0.0090 | 0.0133 | 0.0176 | 52% |
| Sr–Ge | 3.125 | 2 | 0.0029 | 0.0039 | 0.0063 | 0.0091 | 0.0133 | 0.0176 | 53% |
| Sr–Ge | 3.127 | 2 | 0.0029 | 0.0039 | 0.0063 | 0.0091 | 0.0134 | 0.0177 | 51% |
| Sr–Ge | 3.130 | 2 | 0.0029 | 0.0040 | 0.0066 | 0.0094 | 0.0139 | 0.0183 | 52% |
| Sr–Ge | 3.132 | 2 | 0.0029 | 0.0039 | 0.0064 | 0.0092 | 0.0135 | 0.0179 | 52% |
| Sr–Ge | 3.133 | 2 | 0.0030 | 0.0041 | 0.0067 | 0.0097 | 0.0142 | 0.0189 | 58% |
| Sr–Ge | 3.137 | 2 | 0.0030 | 0.0040 | 0.0067 | 0.0096 | 0.0141 | 0.0186 | 56% |
| Sr–Ge | 3.137 | 2 | 0.0030 | 0.0041 | 0.0069 | 0.0099 | 0.0146 | 0.0193 | 58% |
| Sr–Ge | 3.173 | 2 | 0.0032 | 0.0045 | 0.0075 | 0.0109 | 0.0161 | 0.0213 | 51% |
| Sr–Ge | 3.180 | 2 | 0.0032 | 0.0047 | 0.0079 | 0.0115 | 0.0169 | 0.0225 | 55% |
| Sr–Ge | 3.201 | 2 | 0.0033 | 0.0048 | 0.0082 | 0.0119 | 0.0175 | 0.0232 | 51% |
| Sr–Ge | 3.205 | 2 | 0.0033 | 0.0049 | 0.0083 | 0.0120 | 0.0178 | 0.0235 | 54% |
| Sr–Ge | 3.216 | 2 | 0.0033 | 0.0050 | 0.0085 | 0.0123 | 0.0182 | 0.0241 | 53% |
| Sr–Ge | 3.225 | 2 | 0.0034 | 0.0051 | 0.0088 | 0.0128 | 0.0189 | 0.0251 | 53% |
| Sr–Ge | 3.227 | 2 | 0.0034 | 0.0051 | 0.0088 | 0.0127 | 0.0188 | 0.0250 | 54% |
| Sr–Ge | 3.227 | 2 | 0.0034 | 0.0051 | 0.0087 | 0.0127 | 0.0188 | 0.0249 | 54% |
| Sr–Ge | 3.244 | 2 | 0.0034 | 0.0051 | 0.0087 | 0.0127 | 0.0187 | 0.0248 | 47% |
| Sr–Ge | 3.250 | 2 | 0.0035 | 0.0055 | 0.0095 | 0.0138 | 0.0205 | 0.0271 | 46% |
| Sr–Ge | 3.253 | 2 | 0.0035 | 0.0056 | 0.0097 | 0.0141 | 0.0209 | 0.0278 | 45% |
| Sr–Ge | 3.277 | 2 | 0.0036 | 0.0058 | 0.0103 | 0.0150 | 0.0222 | 0.0295 | 41% |
| Sr–Ge | 3.278 | 2 | 0.0038 | 0.0060 | 0.0106 | 0.0156 | 0.0231 | 0.0306 | 45% |
| Sr–Ge | 3.279 | 2 | 0.0036 | 0.0059 | 0.0104 | 0.0152 | 0.0225 | 0.0299 | 40% |
| Sr–Ge | 3.301 | 2 | 0.0041 | 0.0072 | 0.0130 | 0.0190 | 0.0282 | 0.0375 | 48% |
| Sr–Ge | 3.330 | 2 | 0.0037 | 0.0060 | 0.0105 | 0.0154 | 0.0228 | 0.0302 | 38% |
| Sr–Ge | 3.334 | 2 | 0.0039 | 0.0068 | 0.0123 | 0.0180 | 0.0267 | 0.0354 | 34% |
| Sr–Ge | 3.334 | 2 | 0.0037 | 0.0060 | 0.0106 | 0.0155 | 0.0230 | 0.0305 | 37% |
| Sr–Ge | 3.338 | 2 | 0.0037 | 0.0061 | 0.0108 | 0.0158 | 0.0234 | 0.0310 | 37% |
| Sr–Ge | 3.339 | 2 | 0.0037 | 0.0060 | 0.0105 | 0.0154 | 0.0228 | 0.0303 | 36% |
| Sr–Ge | 3.345 | 2 | 0.0037 | 0.0060 | 0.0105 | 0.0153 | 0.0227 | 0.0302 | 35% |
| Sr–Ge | 3.356 | 2 | 0.0038 | 0.0063 | 0.0111 | 0.0163 | 0.0241 | 0.0321 | 35% |
| Sr–Ge | 3.367 | 2 | 0.0040 | 0.0069 | 0.0125 | 0.0183 | 0.0271 | 0.0360 | 30% |
| Sr–Ge | 3.367 | 2 | 0.0042 | 0.0078 | 0.0141 | 0.0208 | 0.0309 | 0.0410 | 36% |
| Sr–Ge | 3.371 | 2 | 0.0040 | 0.0070 | 0.0126 | 0.0185 | 0.0275 | 0.0366 | 32% |
| Sr–Ge | 3.380 | 2 | 0.0041 | 0.0073 | 0.0132 | 0.0194 | 0.0288 | 0.0383 | 30% |
| Sr–Ge | 3.382 | 2 | 0.0043 | 0.0080 | 0.0145 | 0.0213 | 0.0317 | 0.0422 | 34% |
| Sr–Ge | 3.384 | 2 | 0.0040 | 0.0071 | 0.0128 | 0.0188 | 0.0280 | 0.0371 | 29% |
| Sr–Ge | 3.393 | 2 | 0.0040 | 0.0068 | 0.0122 | 0.0179 | 0.0266 | 0.0353 | 33% |
| Sr–Ge | 3.403 | 2 | 0.0050 | 0.0105 | 0.0195 | 0.0289 | 0.0431 | 0.0573 | 34% |
| Sr–Ge | 3.413 | 2 | 0.0044 | 0.0083 | 0.0151 | 0.0222 | 0.0330 | 0.0439 | 33% |
| Sr–Ge | 3.417 | 2 | 0.0044 | 0.0083 | 0.0152 | 0.0224 | 0.0333 | 0.0443 | 31% |
| Sr–Ge | 3.427 | 2 | 0.0055 | 0.0124 | 0.0233 | 0.0345 | 0.0514 | 0.0684 | 29% |
| Sr–Ge | 3.440 | 2 | 0.0057 | 0.0131 | 0.0246 | 0.0365 | 0.0545 | 0.0726 | 28% |
| Sr–Ge | 3.459 | 2 | 0.0042 | 0.0077 | 0.0139 | 0.0204 | 0.0303 | 0.0403 | 21% |
| Sr–Ge | 3.506 | 2 | 0.0044 | 0.0084 | 0.0154 | 0.0226 | 0.0337 | 0.0447 | 17% |
| Sr–Ge | 3.521 | 2 | 0.0069 | 0.0182 | 0.0349 | 0.0519 | 0.0776 | 0.1034 | 13% |
| Sr–Ge | 3.553 | 2 | 0.0072 | 0.0198 | 0.0381 | 0.0567 | 0.0848 | 0.1129 | 7% |
| Sr–Sr | 3.500 | 2 | 0.0029 | 0.0042 | 0.0071 | 0.0102 | 0.0151 | 0.0200 | 52% |
| Sr–Sr | 3.590 | 2 | 0.0033 | 0.0051 | 0.0089 | 0.0130 | 0.0193 | 0.0256 | 60% |
| Sr–Sr | 3.623 | 2 | 0.0034 | 0.0057 | 0.0101 | 0.0148 | 0.0219 | 0.0291 | 65% |
| Sr–Sr | 3.642 | 2 | 0.0035 | 0.0058 | 0.0103 | 0.0151 | 0.0224 | 0.0298 | 65% |
| Sr–Sr | 3.659 | 2 | 0.0033 | 0.0052 | 0.0091 | 0.0132 | 0.0196 | 0.0260 | 50% |
| Sr–Sr | 3.660 | 2 | 0.0034 | 0.0057 | 0.0101 | 0.0148 | 0.0219 | 0.0291 | 63% |
| Sr–Sr | 3.662 | 2 | 0.0034 | 0.0056 | 0.0099 | 0.0145 | 0.0215 | 0.0285 | 61% |
| Sr–Sr | 3.664 | 2 | 0.0033 | 0.0052 | 0.0091 | 0.0133 | 0.0197 | 0.0262 | 51% |
| Sr–Sr | 3.665 | 2 | 0.0033 | 0.0052 | 0.0091 | 0.0133 | 0.0198 | 0.0262 | 54% |
| Sr–Sr | 3.685 | 2 | 0.0032 | 0.0050 | 0.0086 | 0.0126 | 0.0186 | 0.0247 | 52% |
| Sr–Sr | 3.687 | 2 | 0.0033 | 0.0054 | 0.0094 | 0.0137 | 0.0204 | 0.0270 | 53% |
| Sr–Sr | 3.711 | 2 | 0.0034 | 0.0055 | 0.0097 | 0.0142 | 0.0210 | 0.0279 | 55% |
| Sr–Sr | 3.715 | 2 | 0.0034 | 0.0056 | 0.0098 | 0.0144 | 0.0213 | 0.0283 | 51% |
| Sr–Sr | 3.720 | 2 | 0.0034 | 0.0055 | 0.0098 | 0.0143 | 0.0212 | 0.0281 | 52% |
| Sr–Sr | 3.724 | 2 | 0.0034 | 0.0056 | 0.0099 | 0.0144 | 0.0214 | 0.0284 | 54% |
| Sr–Sr | 3.765 | 2 | 0.0031 | 0.0049 | 0.0085 | 0.0124 | 0.0184 | 0.0244 | 46% |
| Sr–Sr | 3.775 | 2 | 0.0031 | 0.0048 | 0.0084 | 0.0122 | 0.0180 | 0.0239 | 46% |
| Sr–Sr | 3.777 | 2 | 0.0031 | 0.0049 | 0.0085 | 0.0123 | 0.0182 | 0.0242 | 46% |
| Sr–Sr | 3.780 | 2 | 0.0031 | 0.0049 | 0.0086 | 0.0125 | 0.0185 | 0.0245 | 46% |
| Sr–Sr | 3.785 | 2 | 0.0031 | 0.0049 | 0.0084 | 0.0123 | 0.0182 | 0.0241 | 45% |
| Sr–Sr | 3.808 | 2 | 0.0032 | 0.0050 | 0.0088 | 0.0128 | 0.0189 | 0.0251 | 45% |
| Sr–Sr | 3.864 | 2 | 0.0038 | 0.0065 | 0.0116 | 0.0171 | 0.0254 | 0.0337 | 54% |
| Sr–Sr | 3.869 | 2 | 0.0036 | 0.0061 | 0.0108 | 0.0159 | 0.0236 | 0.0313 | 48% |
| Sr–Sr | 3.923 | 2 | 0.0037 | 0.0062 | 0.0110 | 0.0162 | 0.0240 | 0.0319 | 44% |
| Sr–Sr | 3.935 | 2 | 0.0040 | 0.0078 | 0.0142 | 0.0210 | 0.0312 | 0.0415 | 46% |
| Sr–Sr | 3.953 | 2 | 0.0034 | 0.0055 | 0.0098 | 0.0143 | 0.0212 | 0.0281 | 38% |
| Sr–Sr | 3.959 | 2 | 0.0037 | 0.0065 | 0.0118 | 0.0173 | 0.0257 | 0.0341 | 40% |
| Sr–Sr | 3.961 | 2 | 0.0043 | 0.0087 | 0.0161 | 0.0238 | 0.0354 | 0.0470 | 59% |
| Sr–Sr | 3.991 | 2 | 0.0044 | 0.0093 | 0.0172 | 0.0255 | 0.0380 | 0.0505 | 56% |
| Sr–Sr | 4.015 | 2 | 0.0038 | 0.0068 | 0.0123 | 0.0181 | 0.0269 | 0.0357 | 41% |
| Sr–Sr | 4.094 | 2 | 0.0042 | 0.0084 | 0.0154 | 0.0228 | 0.0339 | 0.0451 | 41% |
| Sr–Sr | 4.124 | 2 | 0.0042 | 0.0083 | 0.0152 | 0.0224 | 0.0334 | 0.0444 | 41% |
| Sr–Sr | 4.128 | 2 | 0.0042 | 0.0083 | 0.0153 | 0.0225 | 0.0335 | 0.0446 | 39% |
| Sr–Sr | 4.134 | 2 | 0.0042 | 0.0083 | 0.0152 | 0.0224 | 0.0334 | 0.0444 | 38% |
| Sr–Sr | 4.138 | 2 | 0.0046 | 0.0099 | 0.0185 | 0.0273 | 0.0407 | 0.0542 | 41% |
| Sr–Sr | 4.167 | 2 | 0.0045 | 0.0093 | 0.0173 | 0.0256 | 0.0382 | 0.0508 | 37% |
| Sr–Sr | 4.168 | 2 | 0.0037 | 0.0061 | 0.0110 | 0.0161 | 0.0239 | 0.0317 | 37% |
| Sr–Sr | 4.173 | 2 | 0.0040 | 0.0076 | 0.0140 | 0.0206 | 0.0306 | 0.0406 | 33% |
| Sr–Sr | 4.182 | 2 | 0.0040 | 0.0078 | 0.0142 | 0.0210 | 0.0312 | 0.0415 | 34% |
| Sr–Sr | 4.190 | 2 | 0.0036 | 0.0061 | 0.0109 | 0.0160 | 0.0237 | 0.0315 | 38% |
| Sr–Sr | 4.190 | 2 | 0.0037 | 0.0064 | 0.0115 | 0.0168 | 0.0250 | 0.0332 | 38% |
| Sr–Sr | 4.215 | 2 | 0.0040 | 0.0076 | 0.0140 | 0.0206 | 0.0306 | 0.0407 | 31% |
| Sr–Sr | 4.222 | 2 | 0.0037 | 0.0065 | 0.0116 | 0.0171 | 0.0254 | 0.0337 | 38% |
| Sr–Sr | 4.225 | 2 | 0.0050 | 0.0114 | 0.0215 | 0.0319 | 0.0476 | 0.0633 | 37% |
| Sr–Sr | 4.227 | 2 | 0.0051 | 0.0117 | 0.0220 | 0.0327 | 0.0488 | 0.0649 | 40% |
| Sr–Sr | 4.234 | 2 | 0.0037 | 0.0065 | 0.0116 | 0.0171 | 0.0253 | 0.0337 | 37% |
| Sr–Sr | 4.243 | 2 | 0.0039 | 0.0069 | 0.0125 | 0.0183 | 0.0272 | 0.0361 | 38% |
| Sr–Sr | 4.258 | 2 | 0.0045 | 0.0093 | 0.0173 | 0.0255 | 0.0380 | 0.0506 | 32% |
| Sr–Sr | 4.264 | 2 | 0.0043 | 0.0088 | 0.0163 | 0.0240 | 0.0357 | 0.0475 | 30% |
| Sr–Sr | 4.326 | 2 | 0.0042 | 0.0082 | 0.0152 | 0.0224 | 0.0333 | 0.0443 | 24% |
| Sr–Sr | 4.341 | 2 | 0.0047 | 0.0101 | 0.0190 | 0.0281 | 0.0419 | 0.0557 | 34% |
| Sr–Sr | 4.353 | 2 | 0.0041 | 0.0078 | 0.0142 | 0.0210 | 0.0312 | 0.0415 | 33% |
| Sr–Sr | 4.382 | 2 | 0.0040 | 0.0076 | 0.0138 | 0.0203 | 0.0302 | 0.0402 | 27% |
| Sr–Sr | 4.440 | 2 | 0.0043 | 0.0088 | 0.0162 | 0.0239 | 0.0356 | 0.0474 | 32% |
| Sr–Sr | 4.455 | 2 | 0.0041 | 0.0076 | 0.0139 | 0.0205 | 0.0305 | 0.0406 | 27% |
| Sr–Sr | 4.457 | 2 | 0.0048 | 0.0105 | 0.0197 | 0.0291 | 0.0434 | 0.0578 | 8% |
| Sr–Sr | 4.497 | 2 | 0.0042 | 0.0081 | 0.0148 | 0.0218 | 0.0324 | 0.0431 | 25% |

Where a shell is narrow, a measurement sees its thermal σ² and the static variance of its lengths added together. By kind, and split at any gap of over 0.2 Å, these are:

| Pair | Contacts in the primitive cell | Mean length (Å) | Static variance (Å²) | Thermal σ² at 20 K (Å²) | At 300 K | Range of lengths (Å) | Range of σ² at 300 K |
| --- | --- | --- | --- | --- | --- | --- | --- |
| Cl–Cl from 3.42 Å | 12 | 3.477 | 0.0031 | 0.0065 | 0.0216 | 3.422 to 3.592 | 0.0148 to 0.0348 |
| Cl–Cl from 4.43 Å | 6 | 4.523 | 0.0042 | 0.0124 | 0.0752 | 4.432 to 4.574 | 0.0535 to 0.1011 |
| Sr–Cl | 72 | 3.125 | 0.0162 | 0.0058 | 0.0263 | 3.002 to 3.555 | 0.0122 to 0.1166 |
| Sr–Ge | 96 | 3.291 | 0.0143 | 0.0038 | 0.0175 | 3.111 to 3.553 | 0.0090 to 0.0567 |
| Sr–Sr | 114 | 3.998 | 0.0733 | 0.0038 | 0.0185 | 3.500 to 4.497 | 0.0102 to 0.0327 |

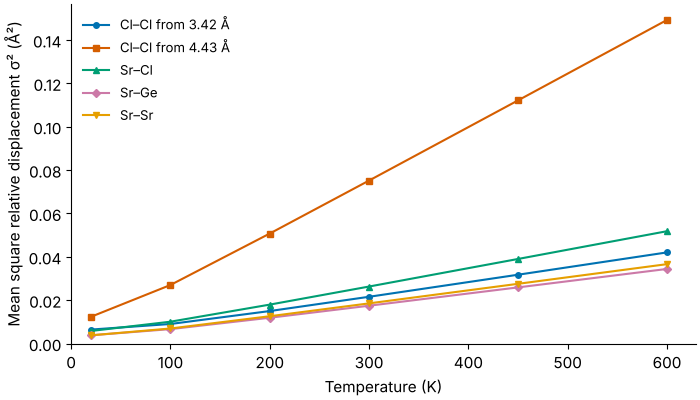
The mean σ² of each kind of near contact in S9. A stiff bond has a small value that rises slowly.

#### Pair distribution

Every pair within 13.5 Å adds a Gaussian of variance σ² at its distance. With ρᵢⱼ(r) the pairs of two elements per Å and per atom, each counted from both of its atoms, ρ the atoms per Å³ and w an element's weight, G(r) = Σ wᵢ·wⱼ·ρᵢⱼ(r)/(⟨w⟩²·r) − 4πr·ρ. Here ρ = 1/30.848. For X-rays w is taken as the atomic number, and for neutrons it is the natural element's scattering length in pymatgen's table. At 300 K, in 1/Å²:

| r (Å) | X-rays | neutrons |
| --- | --- | --- |
| 1.20 | −0.49 | −0.49 |
| 1.30 | −0.53 | −0.53 |
| 1.40 | −0.57 | −0.57 |
| 1.50 | −0.61 | −0.61 |
| 1.60 | −0.65 | −0.65 |
| 1.70 | −0.69 | −0.69 |
| 1.80 | −0.73 | −0.73 |
| 1.90 | −0.77 | −0.77 |
| 2.00 | −0.81 | −0.81 |
| 2.10 | −0.86 | −0.86 |
| 2.20 | −0.90 | −0.90 |
| 2.30 | −0.94 | −0.94 |
| 2.40 | −0.98 | −0.98 |
| 2.50 | −1.02 | −1.02 |
| 2.60 | −1.05 | −1.05 |
| 2.70 | −1.06 | −1.03 |
| 2.80 | −0.91 | −0.76 |
| 2.90 | −0.35 | 0.14 |
| 3.00 | 0.82 | 1.59 |
| 3.10 | 2.18 | 2.68 |
| 3.20 | 2.52 | 2.59 |
| 3.30 | 1.93 | 1.90 |
| 3.40 | 1.19 | 1.23 |
| 3.50 | 0.67 | 0.61 |
| 3.60 | 0.62 | 0.21 |
| 3.70 | 0.71 | −0.02 |
| 3.80 | 0.41 | −0.32 |
| 3.90 | −0.01 | −0.57 |
| 4.00 | −0.05 | −0.49 |
| 4.10 | 0.23 | −0.17 |
| 4.20 | 0.39 | −0.02 |
| 4.30 | 0.16 | −0.16 |
| 4.40 | −0.17 | −0.22 |
| 4.50 | −0.39 | −0.12 |
| 4.60 | −0.55 | −0.18 |
| 4.70 | −0.69 | −0.42 |
| 4.80 | −0.73 | −0.55 |
| 4.90 | −0.65 | −0.46 |
| 5.00 | −0.59 | −0.36 |
| 5.10 | −0.72 | −0.49 |
| 5.20 | −0.90 | −0.72 |
| 5.30 | −1.01 | −0.86 |
| 5.40 | −1.04 | −0.86 |
| 5.50 | −1.02 | −0.70 |
| 5.60 | −0.92 | −0.45 |
| 5.70 | −0.70 | −0.21 |
| 5.80 | −0.19 | 0.09 |
| 5.90 | 0.74 | 0.67 |
| 6.00 | 1.80 | 1.48 |
| 6.10 | 2.38 | 2.02 |
| 6.20 | 2.13 | 1.95 |
| 6.30 | 1.46 | 1.50 |
| 6.40 | 1.02 | 1.15 |
| 6.50 | 0.90 | 0.98 |
| 6.60 | 0.73 | 0.72 |
| 6.70 | 0.28 | 0.18 |
| 6.80 | −0.35 | −0.51 |
| 6.90 | −0.96 | −1.14 |
| 7.00 | −1.36 | −1.54 |
| 7.10 | −1.38 | −1.58 |
| 7.20 | −1.08 | −1.33 |
| 7.30 | −0.72 | −1.02 |
| 7.40 | −0.43 | −0.76 |
| 7.50 | −0.25 | −0.54 |
| 7.60 | −0.23 | −0.45 |
| 7.70 | −0.31 | −0.46 |
| 7.80 | −0.36 | −0.42 |
| 7.90 | −0.33 | −0.26 |
| 8.00 | −0.24 | 0.02 |

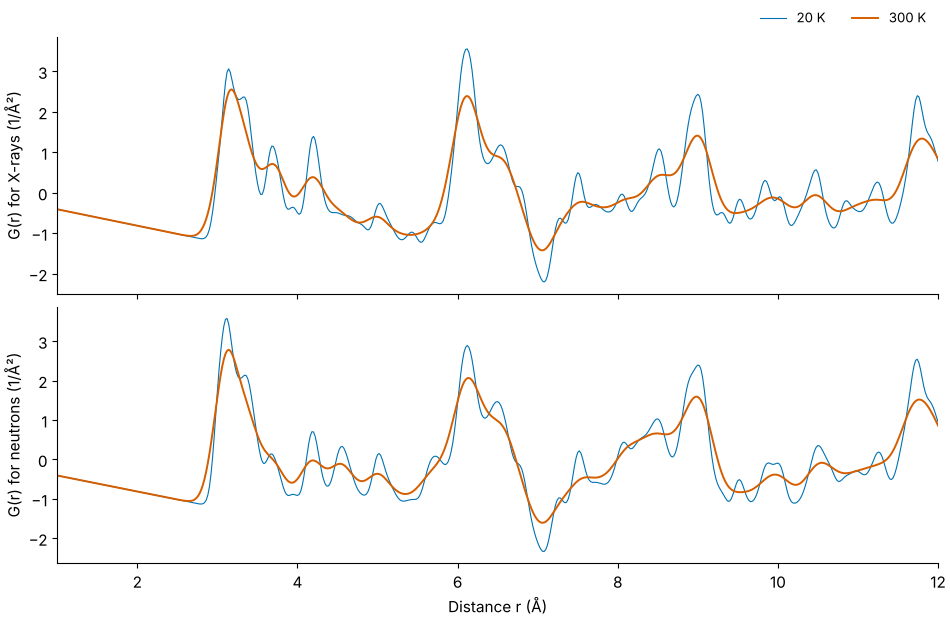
The reduced pair distribution function of S9 at 20 and 300 K, weighted for X-rays and for neutrons. The peaks' widths come from harmonic vibration alone, with no instrument's blur.

#### Kinetic energies and isotopes

An atom's kinetic energy K is half of its share of every mode's energy, and its mean force constant is its mass times its mean square angular frequency. K exceeds the classical 3kT/2 by an amount that, when hot, goes as the force constant over the mass, so among one element's sites the stiffest draws the heavy isotopes most. Modes too soft to count elsewhere are given their classical energy here. For a nominal isotope one unit heavier than the element's mean mass m, whether or not it has one, ln β = (K/kT − 3/2)/(m + 1), to first order in the mass. For the first site below at 300 K that is (40.221/25.852 − 1.5)/(35.45 + 1) = 1.53×10⁻³. Between two phases at equilibrium the difference of their 1000 ln β is the vibrational part of the fractionation, per thousand. In the heaviest elements the nucleus's size matters more.

| Element | Atoms | Nearest neighbour (Å) | K at 20 K (meV) | K at 300 K | K at 600 K | Force constant (N/m) | 1000 ln β at 300 K | At 600 K |
| --- | --- | --- | --- | --- | --- | --- | --- | --- |
| Cl | 2 | 3.028 | 12.321 | 40.221 | 78.283 | 41 | 1.53 | 0.39 |
| Cl | 2 | 3.004 | 12.040 | 40.186 | 78.265 | 40 | 1.49 | 0.38 |
| Cl | 2 | 3.012 | 12.813 | 40.293 | 78.319 | 43 | 1.61 | 0.40 |
| Cl | 2 | 3.026 | 12.467 | 40.219 | 78.282 | 41 | 1.53 | 0.39 |
| Cl | 2 | 3.017 | 12.825 | 40.292 | 78.319 | 43 | 1.61 | 0.40 |
| Cl | 2 | 3.002 | 12.510 | 40.251 | 78.298 | 42 | 1.56 | 0.39 |
| Ge | 2 | 3.137 | 11.302 | 39.948 | 78.144 | 68 | 0.61 | 0.15 |
| Ge | 2 | 3.130 | 11.357 | 39.956 | 78.148 | 68 | 0.62 | 0.16 |
| Ge | 2 | 3.111 | 11.286 | 39.958 | 78.150 | 68 | 0.62 | 0.16 |
| Ge | 2 | 3.125 | 11.223 | 39.943 | 78.142 | 68 | 0.61 | 0.15 |
| Ge | 2 | 3.117 | 11.421 | 39.977 | 78.159 | 70 | 0.63 | 0.16 |
| Ge | 2 | 3.123 | 11.298 | 39.951 | 78.146 | 68 | 0.62 | 0.15 |
| Sr | 2 | 3.070 | 8.777 | 39.539 | 77.938 | 53 | 0.33 | 0.08 |
| Sr | 2 | 3.078 | 8.677 | 39.513 | 77.925 | 51 | 0.32 | 0.08 |
| Sr | 2 | 3.022 | 9.418 | 39.637 | 77.988 | 60 | 0.37 | 0.09 |
| Sr | 2 | 3.016 | 9.569 | 39.679 | 78.009 | 63 | 0.39 | 0.10 |
| Sr | 2 | 3.039 | 10.375 | 39.791 | 78.065 | 71 | 0.44 | 0.11 |
| Sr | 2 | 3.205 | 9.306 | 39.598 | 77.968 | 57 | 0.36 | 0.09 |
| Sr | 2 | 3.004 | 9.558 | 39.677 | 78.008 | 63 | 0.39 | 0.10 |
| Sr | 2 | 3.017 | 9.529 | 39.676 | 78.008 | 63 | 0.39 | 0.10 |
| Sr | 2 | 3.002 | 9.393 | 39.661 | 78.000 | 62 | 0.39 | 0.10 |
| Sr | 2 | 3.012 | 9.432 | 39.668 | 78.003 | 62 | 0.39 | 0.10 |
| Sr | 2 | 3.106 | 9.801 | 39.690 | 78.014 | 64 | 0.40 | 0.10 |
| Sr | 2 | 3.103 | 9.689 | 39.661 | 77.999 | 62 | 0.39 | 0.10 |
| Sr | 2 | 3.116 | 9.840 | 39.697 | 78.018 | 64 | 0.40 | 0.10 |
| Sr | 2 | 3.136 | 9.679 | 39.658 | 77.998 | 61 | 0.38 | 0.10 |
| Sr | 2 | 3.092 | 9.030 | 39.554 | 77.946 | 54 | 0.34 | 0.09 |

### Limits

As a test, six supercells were drawn from the harmonic phonons' own distribution of displacements, with zero-point motion. This is the rms force that the harmonic constants miss in them, as a share of the whole, at the first of 100, 300 and 600 K where it passes 40%. The test's supercell is smaller than the phonons', and has harmonic constants of its own. A large share need not shift an element's mean frequency much.

| T (K) | All atoms of S9 | Cl | Ge | Sr |
| --- | --- | --- | --- | --- |
| 300 | 33% | 42% | 26% | 32% |
| 600 | 54% | 68% | 39% | 52% |

The motion is harmonic, so the peaks are symmetric. These values have no error bar of their own. In S9 54% of the rms force at 600 K isn't harmonic, so its values at that temperature and above are rough. For Cl in S9 42% of the rms force isn't harmonic at 300 K, so that element's motion is rough from there. No separate long-range electric term is added to the phonons, so the splitting of longitudinal from transverse optical modes is missing at Γ and rough near it. The Sr–Sr shell has no clear end, as the next distance after 4.497 Å is 4.627 Å. A shell ends at the widest gap in its distances that begins within 1.35 times the shortest. For loose contacts a small change of structure can move that end far, so their counts and means can't be compared between polymorphs. The Cl–Cl contacts stop at 4.574 Å, and the next is at 5.610 Å.

## Optical properties of Sr5Ge2Cl2 in polymorph S9

It is one ordered structure, in space group P1.

#### Set-up

The cell has 54 atoms, and these vectors in Å, which fix the axes x, y and z and all fractional coordinates: a₁ = (7.5453, 0.0016, -0.0023); a₂ = (0.0015, 9.0646, -0.0009); a₃ = (-3.3360, -0.0063, 24.5144). The ground state is that of r²SCAN+rVV10 in VASP, at 600 eV on a 3×2×1 mesh, with 552 valence electrons.

```
       N       E                     dE             d eps       ncg     rms          rms(c)
DAV:   1    -0.892322166851E+03   -0.89232E+03   -0.18219E+01  2760   0.134E+01    0.718E+01
DAV:   2    -0.892100316338E+03    0.22185E+00   -0.13413E+00  3872   0.509E+00    0.405E+01
DAV:   3    -0.892091061393E+03    0.92549E-02   -0.10271E+00  3480   0.261E+00    0.488E+00
DAV:   4    -0.892064933319E+03    0.26128E-01   -0.24212E-01  3840   0.195E+00    0.385E+00
DAV:   5    -0.892068494392E+03   -0.35611E-02   -0.33907E-02  4328   0.375E-01    0.423E-01
DAV:   6    -0.892068230055E+03    0.26434E-03   -0.13622E-03  3736   0.174E-01    0.328E-01
DAV:   7    -0.892068062815E+03    0.16724E-03   -0.35483E-04  2760   0.745E-02    0.150E-01
DAV:   8    -0.892068025103E+03    0.37712E-04   -0.55658E-05  2264   0.255E-02    0.214E-02
DAV:   9    -0.892068031257E+03   -0.61543E-05   -0.72538E-06  1680   0.155E-02
   1 F= -.89206803E+03 E0= -.89206803E+03  d E =-.147701E-23
```

Its density was then held while many empty bands were found on other meshes. ε₂ is the sum of the squared dipoles of all the vertical transitions at each energy, broadened by Gaussians of 0.1 eV, since tetrahedra need too much memory in so large a cell. This treats electrons and holes as independent, so it has no excitons, no local fields and no transitions that need a phonon. These are the optical run's main settings.

```
ENCUT = 600
NBANDS = 732
ISMEAR = 0
SIGMA = 0.1
METAGGA = R2SCAN
LUSE_VDW = True
BPARAM = 11.95
CPARAM = 0.0093
ICHARG = 11
LOPTICS = True
OMEGAMAX = 120
NEDOS = 12001
CSHIFT = 1e-06
```

#### Convergence

Both meshes are moved off Γ by half a step, along each axis that has more than one point. A point that lies right on a light band's edge gives that edge too much weight, and here the edge is at Γ.

On the 3×2×1 mesh VASP's real part begins with the static tensor:

```
  frequency dependent      REAL DIELECTRIC FUNCTION (independent particle, no local field effects) density-density
     E(ev)        X           Y           Z
    0.000000   10.792163   10.172836   10.164010
```

On the 4×3×1 mesh VASP's real part begins with the static tensor:

```
  frequency dependent      REAL DIELECTRIC FUNCTION (independent particle, no local field effects) density-density
     E(ev)        X           Y           Z
    0.000000   11.784521   10.146038   10.205054
```

| Mesh | Distinct points | Bands | Complete to (eV) | Least direct gap (eV) | ε₁(0) along x | Along y | Along z | Mean |
| --- | --- | --- | --- | --- | --- | --- | --- | --- |
| 3×2×1 | 3 | 736 | 18.75 | 1.010 | 10.779 | 10.162 | 10.155 | 10.365 |
| 4×3×1 | 6 | 736 | 18.59 | 0.885 | 11.768 | 10.135 | 10.197 | 10.700 |

A run is complete up to its top band's lowest level, measured from the valence top. VASP rounds the number of bands up to suit its processors, so two meshes can have unlike numbers. The finer mesh is the one used from here on. As a check, the static limit was also summed directly from the dipoles at the mesh's points, as ε = 1 + (8π e²/V) Σ w r²/ΔE, where r² is the squared dipole as a mean over x, y and z, with e² = 14.400 eV Å, V = 1676.61 Å³ and w each point's weight with its spins. That gives 10.700, against 10.712 from VASP. Up to 16 eV, where both runs are complete, this sum is 10.039 on the coarser mesh and 10.372 on the finer. The table shows how this sum and the oscillator strengths build up with the transitions' energy.

| Up to (eV) | ε₁(0) so far | Electrons' worth of strength |
| --- | --- | --- |
| 1 | 1.075 | 0.08 |
| 2 | 4.726 | 11.08 |
| 3 | 7.169 | 28.59 |
| 4 | 8.339 | 45.57 |
| 5 | 8.978 | 61.13 |
| 6 | 9.392 | 76.23 |
| 7 | 9.641 | 88.84 |
| 8 | 9.806 | 100.08 |
| 10 | 10.081 | 127.03 |
| 12 | 10.248 | 151.12 |
| 14 | 10.322 | 166.13 |
| 16 | 10.372 | 179.79 |
| 18 | 10.400 | 189.36 |
| 20 | 10.429 | 202.35 |
| 22 | 10.506 | 244.01 |
| 24 | 10.590 | 297.92 |
| 26 | 10.647 | 340.87 |
| 28 | 10.670 | 360.96 |
| 30 | 10.682 | 373.37 |
| all | 10.700 | 396.92 |

A complete set of bands would give about the cell's 552 electrons, so 155 are missing, all in transitions above 18.59 eV. One electron's strength at the energy ΔE adds (4π e² ħ²/mV)/ΔE² = 0.82 eV²/ΔE² to the static permittivity. So the permittivity here is too low, by at most 155 × 0.82/18.59² = 0.37, and by less as far as those transitions lie higher.

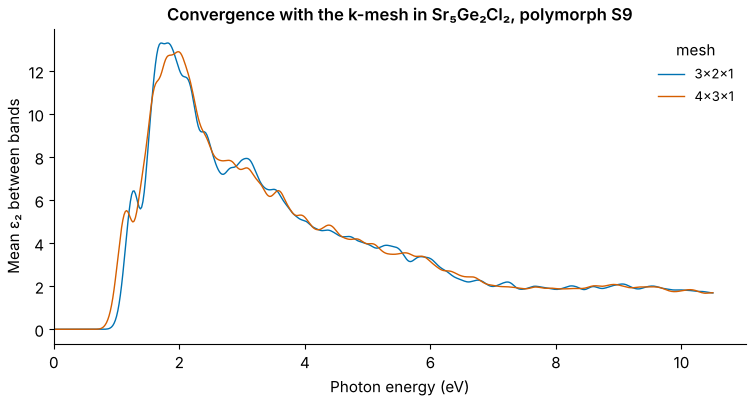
The mean ε₂ of transitions between bands on each k-mesh, as calculated, with no shift and no further smoothing.

#### The gap

The band edges were sought on the finer mesh and in a further run at the held density, at Γ and at the band edges' own points. These are VASP's levels in eV round the gap, where the edges and the least direct gap lie.

```
 k-point     2 :       0.0000    0.0000    0.0000
  band No.  band energies     occupation
    275       4.1008      2.00000
    276       4.1437      2.00000
    277       4.6593      0.00000
    278       4.8783      0.00000
```

So r²SCAN+rVV10 has the valence top at Γ and the conduction bottom at Γ, and its gap is 4.6593 − 4.1437 = 0.516 eV. The least direct gap is 0.516 eV, at Γ.

A semilocal functional tends to make gaps too narrow, so the levels were calculated again in the hybrid HSE06. A gap needs fewer k-points than a spectrum does. It was run at 500 eV on a 2×2×1 mesh, with the band edges' own points added at no weight where the mesh lacks them. r²SCAN was run first with the same settings and no rVV10, to give the starting orbitals and a gap to compare with.

```
 k-point     1 :       0.0000    0.0000    0.0000
  band No.  band energies     occupation
    275       4.1362      2.00000
    276       4.1803      2.00000
    277       4.7294      0.00000
    278       4.9452      0.00000
```

Its gap is 4.7294 − 4.1803 = 0.549 eV, and its least direct gap among these few points 0.549 eV. The hybrid then took these settings and cycles.

```
ENCUT = 500
NBANDS = 336
GGA = PE
LHFCALC = True
HFSCREEN = 0.20787
PRECFOCK = Fast
```

```
       N       E                     dE             d eps       ncg     rms          rms(c)
DAV:   1    -0.368123725747E+03   -0.36812E+03   -0.10623E+01  3008   0.956E+00    0.292E+01
DAV:   2    -0.368249035257E+03   -0.12531E+00   -0.93460E-01  3680   0.240E+00    0.441E+01
DAV:   3    -0.368225640333E+03    0.23395E-01   -0.76859E-02  4224   0.600E-01    0.380E+01
DAV:   4    -0.368215950499E+03    0.96898E-02   -0.25955E-02  2672   0.337E-01    0.288E+01
DAV:   5    -0.368214459686E+03    0.14908E-02   -0.13793E-02  2672   0.274E-01    0.218E+01
DAV:   6    -0.368214375510E+03    0.84177E-04   -0.35622E-03  2064   0.190E-01    0.164E+01
DAV:   7    -0.368214343725E+03    0.31785E-04   -0.10802E-03  1728   0.142E-01
   1 F= -.36821434E+03 E0= -.36821434E+03  d E =-.701925E-17
```

These are its levels at every point that was run.

```
 k-point     1 :       0.0000    0.0000    0.0000
  band No.  band energies     occupation
    275       3.9996      2.00000
    276       4.0468      2.00000
    277       4.7119      0.00000
    278       5.0150      0.00000
 k-point     2 :       0.5000    0.0000    0.0000
  band No.  band energies     occupation
    275       3.7588      2.00000
    276       3.8351      2.00000
    277       5.3610      0.00000
    278       5.4023      0.00000
 k-point     3 :       0.0000    0.5000    0.0000
  band No.  band energies     occupation
    275       3.7995      2.00000
    276       3.8006      2.00000
    277       5.0936      0.00000
    278       5.0948      0.00000
 k-point     4 :       0.5000    0.5000    0.0000
  band No.  band energies     occupation
    275       3.7026      2.00000
    276       3.7045      2.00000
    277       5.5217      0.00000
    278       5.5249      0.00000
```

The valence top lies at Γ and the conduction bottom at Γ, so the gap is 4.7119 − 4.0468 = 0.665 eV. Among these points the least direct gap is 0.665 eV, at Γ. At the same settings the hybrid thus changes the gap by +0.116 eV. Those settings, with no rVV10, a lower cutoff and fewer points, take the gap from r²SCAN+rVV10's 0.516 to 0.549 eV, which no error bar here covers. Against the gap of the spectrum's own bands, HSE06's lies 0.6651 − 0.5156 = 0.1495 eV higher. Moving all their empty levels up by that puts their least direct gap at 0.516 + 0.149 = 0.67 eV.

For an error bar both were run again on a 2×1×1 mesh. First r²SCAN, then HSE06:

```
 k-point     1 :       0.0000    0.0000    0.0000
  band No.  band energies     occupation
    275       4.1420      2.00000
    276       4.1816      2.00000
    277       4.7336      0.00000
    278       4.9498      0.00000
```

```
 k-point     1 :       0.0000    0.0000    0.0000
  band No.  band energies     occupation
    275       3.9897      2.00000
    276       4.0316      2.00000
    277       4.7208      0.00000
    278       5.0246      0.00000
```

Here the gaps are 4.7336 − 4.1816 = 0.552 eV and 4.7208 − 4.0316 = 0.689 eV, so the hybrid's change is +0.137 eV. HSE06's gaps on the two meshes differ by |0.6651 − 0.6892| = 0.0241 eV.

Heavy atoms' orbitals make up part of the band edges, so r²SCAN was also run with spinors and spin–orbit coupling, self-consistently on a 2×2×1 mesh with the band edges' own points added. Without the coupling it gave edges that are already printed above. These are the edges with it, where each level holds one electron.

```
 k-point     1 :       0.0000    0.0000    0.0000
  band No.  band energies     occupation
    549       4.1402      1.00000
    550       4.1402      1.00000
    551       4.1838      1.00000
    552       4.1838      1.00000
    553       4.7292      0.00000
    554       4.7292      0.00000
    555       4.9450      0.00000
    556       4.9450      0.00000
```

The gap goes from 4.7294 − 4.1803 = 0.549 eV to 4.7292 − 4.1838 = 0.545 eV, a change of -0.004 eV. Added to HSE06's gap, that gives 0.66 eV. The spectrum below leaves the coupling out.

#### Which transitions are allowed

A transition's oscillator strength along an axis is f = ΔE |r|² / (ħ²/2m), with r the dipole between its two states, read from VASP's file WAVEDER. It is added up over degenerate levels, for one spin. ħ²/2m is 3.810 eV Å². Here and below, physical constants are CODATA's. V1 is the highest filled band and C1 the lowest empty one. Here a transition counts as allowed if f reaches 0.05 along some axis, as forbidden if it stays under 0.001, and as weak in between. These are the lowest at the points of the further run, among those from at most the 11 highest filled bands to at most the 7 lowest empty ones, with r²SCAN+rVV10's own energies.

At (0.125, 0.167, 0):

| ΔE (eV) | From | To | r² along x, y, z (Å²) | f along x | f along y | f along z | Kind |
| --- | --- | --- | --- | --- | --- | --- | --- |
| 0.886 | V1 (Ge p 57% and Sr d 34%) | C1 (Sr d 52%, Sr s 15% and Ge p 12%) | 0.2387, 0.0013, 0.1168 | 0.0555 | 0.0003 | 0.0271 | allowed |
| 0.948 | V2 (Ge p 57% and Sr d 34%) | C1 (Sr d 52%, Sr s 15% and Ge p 12%) | 0.4507, 0.1261, 0.0847 | 0.1121 | 0.0314 | 0.0211 | allowed |
| 0.968 | V1 (Ge p 57% and Sr d 34%) | C2 (Sr d 63% and Sr s 11%) | 0.2853, 0.0190, 0.1255 | 0.0725 | 0.0048 | 0.0319 | allowed |
| 1.006 | V1 (Ge p 57% and Sr d 34%) | C3 (Sr d 62% and Sr s 12%) | 0.3670, 0.1348, 0.0663 | 0.0969 | 0.0356 | 0.0175 | allowed |
| 1.031 | V2 (Ge p 57% and Sr d 34%) | C2 (Sr d 63% and Sr s 11%) | 1.1650, 0.7905, 0.1030 | 0.3152 | 0.2139 | 0.0279 | allowed |
| 1.068 | V2 (Ge p 57% and Sr d 34%) | C3 (Sr d 62% and Sr s 12%) | 0.8489, 0.1576, 0.0834 | 0.2379 | 0.0442 | 0.0234 | allowed |
| 1.071 | V3 (Ge p 56% and Sr d 34%) | C1 (Sr d 52%, Sr s 15% and Ge p 12%) | 1.7174, 1.4441, 0.0082 | 0.4826 | 0.4058 | 0.0023 | allowed |
| 1.121 | V4 (Ge p 58% and Sr d 31%) | C1 (Sr d 52%, Sr s 15% and Ge p 12%) | 0.4598, 0.1010, 0.0047 | 0.1353 | 0.0297 | 0.0014 | allowed |
| 1.153 | V3 (Ge p 56% and Sr d 34%) | C2 (Sr d 63% and Sr s 11%) | 0.0288, 0.1791, 0.0086 | 0.0087 | 0.0542 | 0.0026 | allowed |
| 1.168 | V5 (Ge p 57% and Sr d 30%) | C1 (Sr d 52%, Sr s 15% and Ge p 12%) | 0.0192, 0.0515, 0.0153 | 0.0059 | 0.0158 | 0.0047 | weak |
| 1.172 | V1 (Ge p 57% and Sr d 34%) | C4 (Sr d 84%) | 3.8855, 0.3407, 0.0008 | 1.1951 | 0.1048 | 0.0002 | allowed |
| 1.191 | V3 (Ge p 56% and Sr d 34%) | C3 (Sr d 62% and Sr s 12%) | 0.1883, 0.1382, 0.1872 | 0.0588 | 0.0432 | 0.0585 | allowed |

At Γ:

| ΔE (eV) | From | To | r² along x, y, z (Å²) | f along x | f along y | f along z | Kind |
| --- | --- | --- | --- | --- | --- | --- | --- |
| 0.516 | V1 (Ge p 58% and Sr d 33%) | C1 (Sr s 31%, Sr d 28% and Ge s 22%) | 0.0000, 0.1703, 0.0001 | 0.0000 | 0.0231 | 0.0000 | weak |
| 0.559 | V2 (Ge p 57% and Sr d 34%) | C1 (Sr s 31%, Sr d 28% and Ge s 22%) | 2.2298, 0.0001, 0.0026 | 0.3269 | 0.0000 | 0.0004 | allowed |
| 0.649 | V3 (Ge p 57% and Sr d 34%) | C1 (Sr s 31%, Sr d 28% and Ge s 22%) | 25.6469, 0.0498, 0.0000 | 4.3681 | 0.0085 | 0.0000 | allowed |
| 0.668 | V4 (Ge p 65% and Sr d 25%) | C1 (Sr s 31%, Sr d 28% and Ge s 22%) | 0.0514, 21.0632, 0.0000 | 0.0090 | 3.6908 | 0.0000 | allowed |
| 0.735 | V1 (Ge p 58% and Sr d 33%) | C2 (Sr d 64% and Sr s 13%) | 3.9265, 0.0005, 0.0082 | 0.7571 | 0.0001 | 0.0016 | allowed |
| 0.754 | V1 (Ge p 58% and Sr d 33%) | C3 (Sr d 62% and Sr s 14%) | 0.0651, 0.2759, 0.0002 | 0.0129 | 0.0546 | 0.0000 | allowed |
| 0.778 | V2 (Ge p 57% and Sr d 34%) | C2 (Sr d 64% and Sr s 13%) | 0.0740, 1.2630, 0.0009 | 0.0151 | 0.2577 | 0.0002 | allowed |
| 0.797 | V2 (Ge p 57% and Sr d 34%) | C3 (Sr d 62% and Sr s 14%) | 4.6451, 0.0107, 0.0261 | 0.9721 | 0.0022 | 0.0055 | allowed |
| 0.841 | V5 (Ge p 59% and Sr d 32%) | C1 (Sr s 31%, Sr d 28% and Ge s 22%) | 0.0003, 0.3744, 0.0000 | 0.0001 | 0.0827 | 0.0000 | allowed |
| 0.867 | V6 (Ge p 61% and Sr d 31%) | C1 (Sr s 31%, Sr d 28% and Ge s 22%) | 3.2858, 0.0000, 0.0026 | 0.7475 | 0.0000 | 0.0006 | allowed |
| 0.868 | V3 (Ge p 57% and Sr d 34%) | C2 (Sr d 64% and Sr s 13%) | 0.0038, 0.0008, 0.0000 | 0.0009 | 0.0002 | 0.0000 | forbidden |
| 0.887 | V4 (Ge p 65% and Sr d 25%) | C2 (Sr d 64% and Sr s 13%) | 0.2347, 0.0001, 0.0021 | 0.0546 | 0.0000 | 0.0005 | allowed |

The lowest transition, at Γ, goes from Ge p 58% and Sr d 33% to Sr s 31%, Sr d 28% and Ge s 22%. It is weak, with f = 0.023 along y. The lowest allowed one at the points listed lies 0.043 eV higher, at Γ.

#### The spectrum

These are rows of VASP's imaginary part, every 0.1 eV and then every 0.5, on the 4×3×1 mesh, from just under the gap, before any shift.

```
  frequency dependent IMAGINARY DIELECTRIC FUNCTION (independent particle, no local field effects) density-density
     E(ev)      X         Y         Z
    0.300000    0.000000    0.000000    0.000000
    0.400000    0.000000    0.000000    0.000000
    0.500000    0.000000    0.000000    0.000000
    0.600000    0.000089    0.000002    0.000045
    0.700000    0.011018    0.000466    0.005221
    0.800000    0.245793    0.029464    0.097172
    0.900000    1.623844    0.505713    0.399515
    1.000000    5.562775    2.636066    0.556400
    1.100000   10.838436    3.893812    0.509761
    1.200000   11.309075    3.109377    1.255077
    1.300000    9.073275    3.105134    3.103550
    1.400000   10.605129    4.262796    5.848281
    1.500000   10.850967    7.342811    9.168200
    1.600000   11.942050   10.201653   12.001061
    1.700000   12.533193    9.769523   12.998663
    1.800000   13.314889   10.109619   14.496804
    1.900000   13.610765   10.593257   14.033622
    2.000000   12.574451   12.958200   13.329759
    2.100000   11.521969   13.634684   11.621377
    2.200000   10.598024   11.937063   10.834309
    2.300000    8.723856   10.344016   10.437983
    2.400000    7.956380    9.638447    9.742725
    2.500000    7.546934    8.764867    8.893619
    2.600000    7.526136    7.674608    8.543189
    2.700000    7.998621    7.477951    8.038585
    2.800000    8.179291    7.863477    7.526364
    2.900000    8.054303    7.580016    7.114510
    3.000000    7.547256    7.419596    7.415463
    3.100000    7.837785    7.335672    7.263756
    3.200000    7.640854    7.002149    6.497361
    3.300000    7.009063    6.616081    6.530297
    3.400000    6.173337    6.119885    6.484578
    3.500000    5.727303    6.354276    6.679211
    3.600000    5.764342    6.778255    6.774810
    3.700000    5.402263    6.056606    6.245735
    3.800000    5.006685    5.568871    5.624984
    3.900000    4.816235    5.644652    5.469932
    4.000000    4.574296    5.691598    5.353348
    4.100000    4.192351    5.214562    5.011360
    4.200000    4.192125    4.899483    4.788760
    4.300000    4.238065    4.891755    5.006687
    4.400000    4.146112    5.039335    5.303420
    4.500000    3.689333    5.104620    5.018723
    4.600000    3.494581    4.914271    4.504200
    4.700000    3.342248    4.843572    4.380709
    4.800000    3.158369    4.795527    4.613543
    4.900000    3.110463    4.693651    4.515160
    5.000000    3.133042    4.685061    4.095848
    5.100000    3.226552    4.679175    3.977461
    5.200000    3.159354    4.244525    3.739462
    5.300000    3.032602    3.851099    3.686985
    5.400000    2.843209    3.812416    3.799725
    5.500000    2.702374    3.878172    3.944021
    5.600000    2.596096    3.929314    4.128566
    5.700000    2.642041    3.885048    3.842522
    5.800000    2.606603    3.786416    3.755051
    5.900000    2.634522    3.669898    3.778166
    6.000000    2.512133    3.423863    3.496658
    6.100000    2.388192    3.201338    3.118350
    6.200000    2.315784    2.974019    2.922112
    6.300000    2.225848    2.947498    2.953127
    6.400000    2.135332    2.913429    2.785548
    6.500000    2.238490    2.616588    2.549878
    6.600000    2.413467    2.642484    2.240431
    6.700000    2.483097    2.739765    2.024563
    6.800000    2.168849    2.703035    1.891895
    6.900000    1.870638    2.580012    1.847301
    7.000000    1.893488    2.424442    1.794690
    7.100000    1.883009    2.296275    1.774902
    7.200000    2.018023    2.280520    1.621144
    7.300000    2.079181    2.249312    1.541161
    7.400000    2.062440    2.143715    1.545645
    7.500000    2.013642    2.006191    1.627236
    7.600000    2.001753    2.096014    1.680968
    7.700000    2.032637    2.069919    1.777345
    7.800000    1.929213    1.911857    1.897128
    7.900000    1.942886    1.915743    1.867771
    8.000000    2.019117    1.878022    1.766509
    8.100000    2.054367    1.882179    1.684785
    8.200000    2.150362    1.855722    1.657707
    8.300000    2.153931    1.737049    1.797673
    8.400000    2.057239    1.624093    1.992115
    8.500000    2.064901    1.672516    2.082226
    8.600000    2.118240    1.785840    2.154483
    8.700000    2.053135    1.779785    2.173826
    8.800000    1.932821    1.855076    2.280989
    8.900000    1.899399    1.986910    2.337797
    9.000000    1.861472    2.010961    2.287506
    9.100000    1.777980    1.875635    2.284515
    9.200000    1.696459    1.750508    2.341518
    9.300000    1.731041    1.815652    2.325238
    9.400000    1.784919    1.964669    2.138345
    9.500000    1.773176    2.121440    2.024272
    9.600000    1.727373    2.113887    2.047004
    9.700000    1.696301    2.050744    1.936233
    9.800000    1.689206    1.947261    1.733732
    9.900000    1.667775    1.874323    1.711688
   10.000000    1.665990    1.868367    1.823031
   10.100000    1.709997    1.874330    1.933172
   10.200000    1.641056    1.936922    1.879540
   10.300000    1.539011    1.916420    1.709805
   10.400000    1.492691    1.879820    1.655165
   10.500000    1.516375    1.824328    1.743723
   11.000000    1.276651    1.429429    1.717187
   11.500000    1.019801    1.120671    1.370508
   12.000000    0.841686    0.800712    1.076245
   12.500000    0.827493    0.735450    0.780200
   13.000000    0.828118    0.630274    0.629039
   13.500000    0.912534    0.687611    0.572438
   14.000000    0.917621    0.676947    0.576785
   14.500000    0.665285    0.641307    0.560145
   15.000000    0.608869    0.608887    0.533042
   15.500000    0.518524    0.446907    0.547422
   16.000000    0.454687    0.448468    0.507488
   16.500000    0.443877    0.396802    0.446335
   17.000000    0.479501    0.318198    0.329892
   17.500000    0.389821    0.276325    0.245138
   18.000000    0.349001    0.225156    0.189748
   18.500000    0.234701    0.221876    0.215773
```

Every transition under 30 eV was moved up by the 0.149 eV that brings the gap to HSE06's, with its dipole kept, and ε₁ was found again. That takes the mean static permittivity from 10.70 to 10.12, with principal values from 9.62 to 11.08.

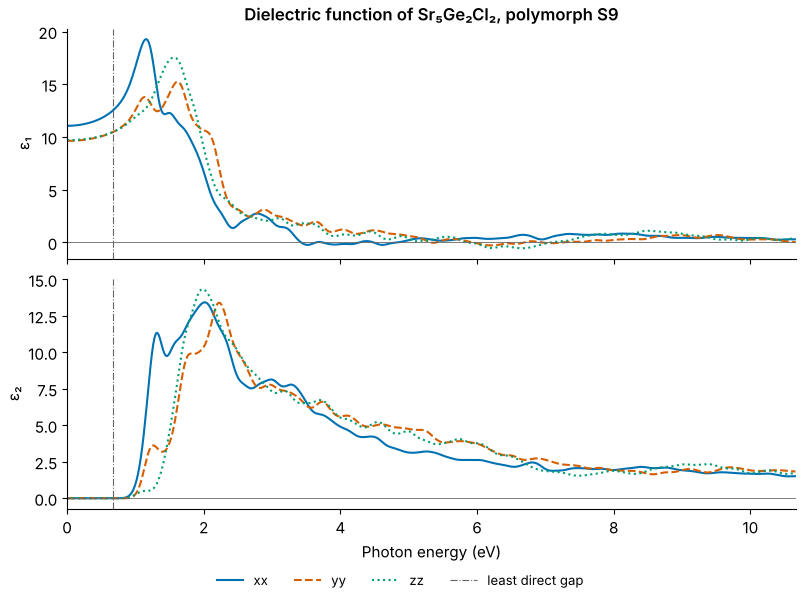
The real (top) and imaginary (bottom) diagonal parts of the dielectric tensor from independent transitions in r²SCAN+rVV10, moved up by 0.15 eV to HSE06's gap, smoothed by 0.05 eV.

The table gives the tensor that results, in the axes above, each value as a mean over 0.02 eV. The complex index is n + ik = √ε, the absorption coefficient is α = 4πk/λ, and the reflectance face on is |(√ε − 1)/(√ε + 1)|². In the table n, k and α are those of the mean of the tensor's diagonal, and R is the mean over its three principal polarisations.

| Energy (eV) | ε₁ xx | ε₁ yy | ε₁ zz | ε₁ xy | ε₁ xz | ε₁ yz | ε₂ xx | ε₂ yy | ε₂ zz | ε₂ xy | ε₂ xz | ε₂ yz | n | k | α (1/µm) | R (%) |
| --- | --- | --- | --- | --- | --- | --- | --- | --- | --- | --- | --- | --- | --- | --- | --- | --- |
| 0.0 | 11.05 | 9.62 | 9.69 | 0.00 | 0.21 | 0.00 | 0.00 | 0.00 | 0.00 | 0.00 | 0.00 | 0.00 | 3.182 | 0.000 | 0.00 | 27.2 |
| 0.1 | 11.08 | 9.64 | 9.71 | 0.00 | 0.21 | 0.00 | 0.00 | 0.00 | 0.00 | 0.00 | 0.00 | 0.00 | 3.185 | 0.000 | 0.00 | 27.2 |
| 0.2 | 11.15 | 9.69 | 9.75 | 0.00 | 0.22 | 0.00 | 0.00 | 0.00 | 0.00 | 0.00 | 0.00 | 0.00 | 3.193 | 0.000 | 0.00 | 27.3 |
| 0.3 | 11.29 | 9.77 | 9.83 | 0.00 | 0.22 | 0.00 | 0.00 | 0.00 | 0.00 | 0.00 | 0.00 | 0.00 | 3.208 | 0.000 | 0.00 | 27.5 |
| 0.4 | 11.49 | 9.89 | 9.94 | 0.00 | 0.23 | 0.00 | 0.00 | 0.00 | 0.00 | 0.00 | 0.00 | 0.00 | 3.231 | 0.000 | 0.00 | 27.8 |
| 0.5 | 11.76 | 10.05 | 10.09 | 0.01 | 0.24 | 0.00 | 0.00 | 0.00 | 0.00 | 0.00 | 0.00 | 0.00 | 3.261 | 0.000 | 0.00 | 28.1 |
| 0.6 | 12.14 | 10.26 | 10.28 | 0.01 | 0.26 | 0.00 | 0.00 | 0.00 | 0.00 | 0.00 | 0.00 | 0.00 | 3.301 | 0.000 | 0.00 | 28.6 |
| 0.7 | 12.66 | 10.55 | 10.53 | 0.01 | 0.29 | 0.00 | 0.00 | 0.00 | 0.00 | 0.00 | 0.00 | 0.00 | 3.354 | 0.000 | 0.00 | 29.2 |
| 0.8 | 13.41 | 10.94 | 10.87 | 0.01 | 0.32 | 0.00 | 0.00 | 0.00 | 0.00 | 0.00 | 0.00 | 0.00 | 3.426 | 0.000 | 0.00 | 29.9 |
| 0.9 | 14.62 | 11.51 | 11.34 | 0.01 | 0.37 | -0.01 | 0.08 | 0.01 | 0.03 | 0.00 | -0.01 | 0.00 | 3.534 | 0.005 | 0.05 | 31.1 |
| 1.0 | 16.60 | 12.49 | 11.92 | 0.05 | 0.50 | 0.00 | 0.75 | 0.15 | 0.25 | 0.00 | 0.00 | -0.01 | 3.698 | 0.051 | 0.52 | 32.8 |
| 1.1 | 18.99 | 13.88 | 12.37 | 0.04 | 0.65 | 0.00 | 3.16 | 1.30 | 0.52 | 0.11 | 0.18 | 0.00 | 3.889 | 0.214 | 2.38 | 34.7 |
| 1.2 | 19.54 | 13.56 | 13.04 | -0.07 | 0.55 | 0.00 | 8.15 | 3.57 | 0.49 | 0.03 | 0.43 | 0.00 | 3.955 | 0.514 | 6.25 | 36.0 |
| 1.3 | 15.10 | 12.21 | 14.53 | -0.08 | 0.48 | 0.00 | 12.15 | 3.58 | 0.76 | 0.02 | 0.31 | 0.00 | 3.804 | 0.722 | 9.52 | 36.1 |
| 1.4 | 11.66 | 12.78 | 16.25 | -0.03 | 0.79 | -0.02 | 9.91 | 3.05 | 2.08 | -0.07 | 0.52 | 0.00 | 3.743 | 0.670 | 9.50 | 35.6 |
| 1.5 | 12.61 | 14.14 | 17.43 | 0.02 | 0.71 | -0.01 | 9.81 | 3.60 | 4.54 | -0.02 | 1.00 | -0.02 | 3.913 | 0.765 | 11.63 | 37.1 |
| 1.6 | 11.43 | 15.47 | 17.67 | -0.01 | 0.40 | -0.01 | 10.86 | 5.71 | 7.45 | -0.02 | 1.53 | -0.01 | 3.983 | 1.005 | 16.30 | 38.8 |
| 1.7 | 10.98 | 14.69 | 16.25 | 0.02 | -0.68 | -0.02 | 11.25 | 9.05 | 10.81 | -0.03 | 1.74 | -0.03 | 3.960 | 1.309 | 22.56 | 40.0 |
| 1.8 | 9.84 | 11.93 | 13.94 | 0.02 | -1.31 | 0.03 | 12.30 | 10.04 | 12.25 | 0.00 | 0.62 | -0.04 | 3.773 | 1.528 | 27.88 | 40.1 |
| 1.9 | 8.56 | 11.10 | 12.05 | 0.02 | -0.58 | 0.03 | 12.96 | 9.87 | 13.96 | -0.01 | 0.06 | 0.01 | 3.658 | 1.676 | 32.28 | 40.4 |
| 2.0 | 6.77 | 10.55 | 8.83 | 0.02 | -0.33 | -0.01 | 13.52 | 10.24 | 14.44 | 0.00 | 0.50 | 0.00 | 3.475 | 1.832 | 37.14 | 40.8 |
| 2.1 | 4.52 | 10.48 | 6.50 | 0.03 | -0.83 | 0.02 | 13.16 | 11.63 | 13.80 | 0.02 | 0.68 | -0.02 | 3.308 | 1.944 | 41.37 | 41.3 |
| 2.2 | 3.26 | 7.97 | 4.65 | -0.02 | -1.24 | 0.03 | 11.88 | 13.69 | 12.39 | 0.05 | 0.18 | 0.03 | 3.083 | 2.052 | 45.76 | 41.3 |
| 2.3 | 2.35 | 4.73 | 4.24 | -0.02 | -1.08 | -0.01 | 11.23 | 12.95 | 11.14 | -0.01 | -0.60 | 0.03 | 2.840 | 2.072 | 48.31 | 40.5 |
| 2.4 | 1.18 | 3.34 | 3.74 | 0.01 | -0.26 | -0.02 | 9.73 | 11.01 | 10.72 | 0.00 | -0.74 | 0.00 | 2.607 | 2.011 | 48.92 | 39.0 |
| 2.5 | 1.68 | 3.17 | 2.98 | -0.01 | -0.09 | 0.00 | 8.08 | 9.89 | 10.14 | 0.01 | -0.34 | -0.01 | 2.484 | 1.886 | 47.80 | 36.7 |
| 2.6 | 2.15 | 2.63 | 2.54 | 0.00 | 0.00 | 0.01 | 7.81 | 9.31 | 9.22 | 0.00 | -0.23 | -0.01 | 2.404 | 1.827 | 48.14 | 35.5 |
| 2.7 | 2.56 | 2.36 | 2.47 | 0.00 | -0.09 | 0.02 | 7.39 | 8.12 | 8.74 | 0.01 | 0.00 | 0.01 | 2.336 | 1.730 | 47.35 | 33.8 |
| 2.8 | 2.81 | 2.91 | 2.21 | 0.00 | -0.29 | 0.00 | 7.84 | 7.45 | 8.24 | 0.01 | -0.09 | 0.03 | 2.337 | 1.679 | 47.66 | 33.0 |
| 2.9 | 2.51 | 3.21 | 2.06 | -0.01 | -0.21 | -0.02 | 7.98 | 7.72 | 7.82 | 0.02 | -0.27 | 0.01 | 2.329 | 1.683 | 49.48 | 33.1 |
| 3.0 | 2.00 | 2.68 | 2.09 | -0.03 | 0.02 | -0.01 | 8.25 | 7.82 | 7.23 | 0.00 | -0.31 | 0.01 | 2.274 | 1.708 | 51.92 | 33.3 |
| 3.1 | 1.41 | 2.47 | 2.39 | -0.01 | 0.13 | -0.03 | 7.74 | 7.40 | 7.22 | -0.02 | 0.02 | -0.01 | 2.217 | 1.681 | 52.82 | 32.8 |
| 3.2 | 1.49 | 2.33 | 2.00 | 0.01 | -0.25 | 0.00 | 7.63 | 7.38 | 7.45 | 0.00 | 0.11 | -0.03 | 2.200 | 1.702 | 55.20 | 33.1 |
| 3.3 | 0.86 | 1.97 | 1.50 | -0.02 | -0.27 | 0.02 | 7.88 | 7.17 | 6.86 | 0.01 | -0.25 | 0.00 | 2.107 | 1.732 | 57.94 | 33.4 |
| 3.4 | 0.09 | 1.68 | 1.81 | -0.01 | -0.06 | 0.00 | 7.35 | 6.89 | 6.47 | -0.02 | -0.27 | 0.00 | 2.025 | 1.704 | 58.74 | 32.9 |
| 3.5 | -0.30 | 1.57 | 1.80 | 0.00 | 0.02 | 0.00 | 6.59 | 6.30 | 6.53 | -0.01 | -0.22 | 0.00 | 1.947 | 1.663 | 59.00 | 32.3 |
| 3.6 | -0.10 | 1.99 | 1.80 | 0.01 | 0.05 | 0.00 | 5.85 | 6.15 | 6.54 | -0.01 | -0.15 | 0.00 | 1.940 | 1.592 | 58.07 | 31.1 |
| 3.7 | 0.10 | 1.91 | 1.45 | 0.01 | 0.05 | 0.00 | 5.78 | 6.65 | 6.80 | 0.00 | -0.11 | 0.00 | 1.958 | 1.637 | 61.37 | 31.8 |
| 3.8 | -0.13 | 1.05 | 0.81 | -0.01 | 0.01 | 0.01 | 5.59 | 6.50 | 6.53 | 0.01 | -0.12 | 0.00 | 1.845 | 1.682 | 64.78 | 32.6 |
| 3.9 | -0.21 | 0.98 | 0.54 | -0.01 | 0.13 | 0.00 | 5.22 | 5.74 | 5.95 | -0.01 | -0.18 | 0.01 | 1.745 | 1.615 | 63.85 | 31.4 |
| 4.0 | -0.16 | 1.25 | 0.72 | 0.01 | 0.23 | 0.00 | 4.87 | 5.57 | 5.46 | -0.01 | 0.01 | 0.01 | 1.723 | 1.538 | 62.35 | 29.9 |
| 4.1 | -0.15 | 1.17 | 0.77 | 0.01 | 0.09 | 0.00 | 4.72 | 5.72 | 5.45 | 0.01 | 0.14 | 0.00 | 1.722 | 1.538 | 63.91 | 29.9 |
| 4.2 | -0.17 | 0.79 | 0.63 | 0.00 | -0.01 | 0.00 | 4.37 | 5.47 | 5.21 | 0.00 | 0.19 | 0.01 | 1.651 | 1.519 | 64.67 | 29.5 |
| 4.3 | 0.07 | 0.84 | 0.73 | 0.00 | -0.21 | -0.01 | 4.16 | 5.03 | 4.86 | 0.00 | 0.12 | 0.01 | 1.622 | 1.443 | 62.91 | 27.7 |
| 4.4 | 0.16 | 1.08 | 1.07 | 0.01 | -0.20 | -0.02 | 4.22 | 4.87 | 4.86 | 0.00 | -0.09 | 0.00 | 1.655 | 1.405 | 62.65 | 26.9 |
| 4.5 | -0.02 | 1.18 | 0.99 | 0.00 | -0.09 | 0.00 | 4.24 | 4.99 | 5.23 | 0.01 | -0.16 | -0.01 | 1.672 | 1.441 | 65.73 | 27.8 |
| 4.6 | -0.29 | 1.05 | 0.46 | 0.00 | 0.00 | 0.00 | 3.92 | 5.08 | 5.22 | 0.00 | -0.14 | 0.00 | 1.607 | 1.475 | 68.76 | 28.8 |
| 4.7 | -0.12 | 0.83 | 0.23 | 0.01 | 0.05 | 0.00 | 3.52 | 4.98 | 4.70 | 0.00 | -0.09 | -0.01 | 1.537 | 1.432 | 68.20 | 27.8 |
| 4.8 | -0.02 | 0.81 | 0.46 | 0.00 | 0.05 | 0.00 | 3.43 | 4.85 | 4.39 | 0.00 | -0.05 | 0.00 | 1.526 | 1.383 | 67.30 | 26.6 |
| 4.9 | 0.06 | 0.73 | 0.66 | 0.00 | 0.07 | 0.00 | 3.24 | 4.83 | 4.47 | 0.00 | -0.01 | 0.00 | 1.531 | 1.365 | 67.78 | 26.1 |
| 5.0 | 0.23 | 0.60 | 0.35 | 0.00 | 0.00 | 0.01 | 3.11 | 4.75 | 4.69 | 0.01 | 0.10 | -0.01 | 1.516 | 1.380 | 69.95 | 26.3 |
| 5.1 | 0.36 | 0.54 | 0.06 | -0.01 | -0.13 | 0.00 | 3.12 | 4.67 | 4.25 | 0.01 | -0.01 | 0.01 | 1.474 | 1.361 | 70.37 | 26.0 |
| 5.2 | 0.42 | 0.37 | 0.19 | -0.01 | -0.04 | -0.01 | 3.19 | 4.71 | 4.02 | 0.00 | -0.11 | 0.00 | 1.469 | 1.354 | 71.34 | 25.7 |
| 5.3 | 0.29 | -0.01 | 0.18 | 0.00 | 0.07 | 0.00 | 3.20 | 4.50 | 3.86 | -0.01 | -0.02 | -0.01 | 1.417 | 1.361 | 73.09 | 26.2 |
| 5.4 | 0.20 | -0.04 | 0.36 | 0.01 | -0.07 | 0.00 | 3.11 | 4.01 | 3.66 | 0.00 | 0.11 | 0.00 | 1.373 | 1.309 | 71.63 | 25.1 |
| 5.5 | 0.15 | 0.21 | 0.53 | 0.00 | -0.21 | -0.01 | 2.92 | 3.80 | 3.76 | 0.00 | -0.06 | 0.00 | 1.379 | 1.267 | 70.61 | 24.2 |
| 5.6 | 0.21 | 0.35 | 0.54 | 0.00 | -0.09 | 0.00 | 2.78 | 3.84 | 3.85 | 0.00 | -0.19 | -0.01 | 1.391 | 1.254 | 71.18 | 23.7 |
| 5.7 | 0.29 | 0.32 | 0.43 | 0.00 | 0.01 | 0.00 | 2.63 | 3.90 | 4.08 | 0.00 | -0.18 | 0.00 | 1.397 | 1.267 | 73.21 | 23.9 |
| 5.8 | 0.41 | 0.19 | 0.03 | 0.00 | 0.09 | 0.00 | 2.63 | 3.92 | 4.02 | 0.00 | -0.12 | -0.01 | 1.367 | 1.288 | 75.74 | 24.4 |
| 5.9 | 0.42 | 0.06 | -0.03 | 0.00 | 0.08 | 0.01 | 2.61 | 3.83 | 3.75 | 0.00 | -0.05 | 0.00 | 1.333 | 1.275 | 76.23 | 24.3 |
| 6.0 | 0.44 | -0.08 | -0.09 | 0.00 | 0.05 | 0.00 | 2.63 | 3.77 | 3.79 | 0.01 | -0.01 | 0.00 | 1.321 | 1.286 | 78.18 | 24.7 |
| 6.1 | 0.34 | -0.25 | -0.40 | 0.00 | 0.03 | 0.00 | 2.59 | 3.56 | 3.68 | 0.01 | -0.01 | 0.00 | 1.259 | 1.300 | 80.38 | 25.6 |
| 6.2 | 0.33 | -0.28 | -0.56 | -0.01 | 0.00 | 0.01 | 2.45 | 3.30 | 3.30 | 0.00 | 0.02 | 0.00 | 1.194 | 1.263 | 79.39 | 25.3 |
| 6.3 | 0.38 | -0.25 | -0.46 | 0.00 | -0.05 | 0.00 | 2.35 | 3.08 | 2.98 | 0.00 | 0.00 | 0.01 | 1.160 | 1.207 | 77.09 | 24.1 |
| 6.4 | 0.42 | -0.10 | -0.32 | 0.00 | -0.07 | 0.00 | 2.28 | 2.93 | 2.94 | 0.00 | -0.06 | 0.00 | 1.165 | 1.165 | 75.57 | 22.8 |
| 6.5 | 0.50 | -0.09 | -0.45 | 0.00 | -0.04 | 0.00 | 2.15 | 2.97 | 2.89 | 0.00 | -0.13 | 0.00 | 1.152 | 1.158 | 76.32 | 22.7 |
| 6.6 | 0.70 | -0.18 | -0.54 | -0.01 | 0.04 | 0.01 | 2.17 | 2.75 | 2.67 | 0.00 | -0.13 | 0.00 | 1.123 | 1.126 | 75.31 | 22.4 |
| 6.7 | 0.74 | 0.05 | -0.57 | 0.00 | 0.08 | 0.01 | 2.34 | 2.59 | 2.40 | 0.00 | -0.09 | 0.00 | 1.122 | 1.089 | 73.93 | 21.8 |
| 6.8 | 0.59 | 0.14 | -0.44 | 0.00 | 0.07 | 0.00 | 2.49 | 2.71 | 2.12 | 0.00 | -0.05 | 0.01 | 1.126 | 1.083 | 74.63 | 21.7 |
| 6.9 | 0.28 | 0.04 | -0.27 | 0.00 | 0.08 | 0.00 | 2.35 | 2.74 | 1.94 | -0.01 | -0.04 | 0.01 | 1.087 | 1.079 | 75.47 | 21.6 |
| 7.0 | 0.30 | -0.05 | -0.09 | 0.00 | 0.05 | 0.00 | 1.97 | 2.64 | 1.86 | 0.01 | -0.02 | 0.01 | 1.051 | 1.026 | 72.80 | 20.1 |
| 7.1 | 0.58 | -0.08 | 0.02 | -0.01 | 0.07 | 0.00 | 1.87 | 2.50 | 1.82 | 0.00 | -0.04 | 0.00 | 1.058 | 0.974 | 70.11 | 18.5 |
| 7.2 | 0.68 | -0.04 | 0.11 | -0.01 | 0.07 | 0.00 | 1.90 | 2.35 | 1.79 | -0.01 | -0.01 | 0.00 | 1.068 | 0.943 | 68.82 | 17.5 |
| 7.3 | 0.81 | 0.05 | 0.13 | 0.00 | 0.06 | 0.00 | 1.94 | 2.29 | 1.71 | -0.01 | -0.01 | 0.00 | 1.082 | 0.916 | 67.74 | 16.8 |
| 7.4 | 0.80 | 0.07 | 0.28 | 0.00 | 0.06 | 0.00 | 2.07 | 2.27 | 1.57 | 0.00 | -0.01 | 0.00 | 1.092 | 0.901 | 67.61 | 16.1 |
| 7.5 | 0.74 | 0.05 | 0.47 | 0.00 | 0.06 | 0.00 | 2.06 | 2.21 | 1.54 | 0.00 | 0.00 | 0.00 | 1.096 | 0.885 | 67.25 | 15.5 |
| 7.6 | 0.71 | 0.07 | 0.63 | 0.00 | 0.03 | 0.00 | 2.05 | 2.06 | 1.59 | 0.00 | 0.00 | 0.00 | 1.101 | 0.862 | 66.38 | 14.8 |
| 7.7 | 0.74 | 0.23 | 0.71 | 0.00 | 0.06 | 0.00 | 1.98 | 2.04 | 1.65 | 0.00 | -0.03 | 0.00 | 1.125 | 0.840 | 65.56 | 14.0 |
| 7.8 | 0.76 | 0.20 | 0.80 | 0.00 | 0.10 | 0.00 | 2.04 | 2.11 | 1.72 | -0.01 | 0.01 | 0.00 | 1.146 | 0.853 | 67.42 | 14.3 |
| 7.9 | 0.69 | 0.14 | 0.83 | 0.00 | 0.09 | 0.00 | 1.98 | 1.98 | 1.85 | 0.00 | 0.07 | 0.00 | 1.133 | 0.855 | 68.44 | 14.5 |
| 8.0 | 0.79 | 0.25 | 0.73 | 0.00 | 0.02 | 0.00 | 1.91 | 1.91 | 1.89 | 0.00 | 0.08 | 0.00 | 1.136 | 0.838 | 67.94 | 13.9 |
| 8.1 | 0.85 | 0.28 | 0.68 | 0.00 | 0.02 | 0.00 | 1.99 | 1.90 | 1.83 | 0.00 | 0.03 | 0.00 | 1.140 | 0.836 | 68.61 | 13.9 |
| 8.2 | 0.83 | 0.33 | 0.72 | 0.00 | 0.04 | 0.00 | 2.04 | 1.88 | 1.72 | 0.00 | 0.06 | 0.00 | 1.142 | 0.823 | 68.39 | 13.4 |
| 8.3 | 0.83 | 0.32 | 0.84 | 0.00 | 0.00 | 0.00 | 2.09 | 1.88 | 1.66 | 0.00 | 0.06 | 0.00 | 1.152 | 0.815 | 68.54 | 13.2 |
| 8.4 | 0.73 | 0.29 | 1.04 | 0.00 | -0.02 | 0.00 | 2.18 | 1.80 | 1.70 | 0.00 | 0.05 | 0.00 | 1.162 | 0.814 | 69.34 | 13.3 |
| 8.5 | 0.62 | 0.36 | 1.13 | 0.00 | -0.02 | 0.00 | 2.09 | 1.66 | 1.92 | 0.00 | 0.01 | 0.00 | 1.166 | 0.811 | 69.88 | 13.3 |
| 8.6 | 0.64 | 0.54 | 1.06 | 0.00 | 0.01 | 0.00 | 2.05 | 1.63 | 2.04 | 0.00 | 0.02 | 0.00 | 1.182 | 0.806 | 70.30 | 12.8 |
| 8.7 | 0.62 | 0.64 | 1.01 | 0.00 | -0.02 | 0.00 | 2.09 | 1.74 | 2.13 | 0.00 | 0.03 | 0.00 | 1.201 | 0.827 | 72.96 | 13.2 |
| 8.8 | 0.51 | 0.61 | 0.95 | 0.00 | -0.01 | 0.00 | 2.11 | 1.79 | 2.15 | 0.00 | -0.01 | 0.00 | 1.187 | 0.849 | 75.77 | 13.9 |
| 8.9 | 0.42 | 0.68 | 0.95 | 0.00 | 0.02 | 0.00 | 1.98 | 1.79 | 2.23 | 0.00 | 0.00 | 0.00 | 1.183 | 0.846 | 76.28 | 13.8 |
| 9.0 | 0.45 | 0.71 | 0.83 | 0.00 | 0.02 | 0.00 | 1.91 | 1.93 | 2.33 | 0.00 | 0.04 | 0.00 | 1.189 | 0.865 | 78.93 | 14.3 |
| 9.1 | 0.43 | 0.59 | 0.69 | 0.00 | -0.03 | 0.00 | 1.89 | 2.03 | 2.32 | 0.00 | 0.04 | 0.00 | 1.167 | 0.890 | 82.10 | 15.0 |
| 9.2 | 0.40 | 0.44 | 0.65 | 0.00 | -0.02 | 0.00 | 1.83 | 1.95 | 2.27 | 0.01 | 0.00 | 0.00 | 1.134 | 0.889 | 82.88 | 15.2 |
| 9.3 | 0.43 | 0.46 | 0.60 | 0.00 | 0.00 | 0.00 | 1.72 | 1.80 | 2.32 | 0.00 | 0.01 | 0.00 | 1.118 | 0.869 | 81.95 | 14.7 |
| 9.4 | 0.52 | 0.62 | 0.45 | 0.00 | -0.02 | 0.00 | 1.71 | 1.75 | 2.35 | 0.00 | 0.04 | 0.00 | 1.126 | 0.859 | 81.88 | 14.3 |
| 9.5 | 0.54 | 0.71 | 0.27 | 0.00 | -0.06 | 0.00 | 1.76 | 1.90 | 2.24 | 0.00 | 0.01 | 0.00 | 1.126 | 0.873 | 84.01 | 14.7 |
| 9.6 | 0.48 | 0.68 | 0.26 | 0.00 | -0.05 | 0.00 | 1.79 | 2.05 | 2.06 | 0.00 | -0.04 | 0.00 | 1.117 | 0.880 | 85.65 | 15.1 |
| 9.7 | 0.44 | 0.50 | 0.31 | 0.00 | -0.02 | 0.00 | 1.75 | 2.14 | 2.03 | 0.00 | -0.07 | 0.00 | 1.103 | 0.894 | 87.91 | 15.5 |
| 9.8 | 0.43 | 0.36 | 0.21 | 0.00 | 0.04 | -0.01 | 1.71 | 2.09 | 2.03 | 0.00 | -0.06 | 0.00 | 1.074 | 0.904 | 89.82 | 16.1 |
| 9.9 | 0.43 | 0.27 | 0.15 | 0.00 | 0.07 | 0.00 | 1.70 | 2.00 | 1.82 | 0.00 | -0.01 | 0.00 | 1.036 | 0.888 | 89.11 | 16.1 |
| 10.0 | 0.42 | 0.27 | 0.31 | 0.00 | 0.04 | 0.00 | 1.67 | 1.90 | 1.70 | 0.00 | 0.03 | 0.00 | 1.029 | 0.853 | 86.49 | 15.1 |
| 10.1 | 0.42 | 0.30 | 0.44 | 0.00 | 0.02 | 0.00 | 1.66 | 1.88 | 1.76 | 0.00 | 0.04 | 0.00 | 1.047 | 0.842 | 86.18 | 14.5 |
| 10.2 | 0.41 | 0.30 | 0.43 | 0.00 | 0.00 | 0.00 | 1.69 | 1.86 | 1.90 | 0.00 | 0.04 | 0.00 | 1.057 | 0.859 | 88.80 | 14.9 |
| 10.3 | 0.31 | 0.31 | 0.28 | 0.00 | -0.01 | 0.00 | 1.69 | 1.90 | 1.93 | 0.00 | 0.02 | 0.00 | 1.040 | 0.884 | 92.31 | 15.8 |
| 10.4 | 0.25 | 0.21 | 0.18 | 0.00 | -0.01 | 0.00 | 1.59 | 1.94 | 1.80 | 0.00 | 0.02 | 0.00 | 1.000 | 0.887 | 93.51 | 16.4 |
| 10.5 | 0.28 | 0.13 | 0.26 | 0.00 | -0.02 | 0.00 | 1.50 | 1.90 | 1.65 | 0.00 | 0.01 | 0.00 | 0.980 | 0.859 | 91.44 | 15.8 |
| 10.6 | 0.31 | 0.06 | 0.37 | 0.00 | -0.02 | 0.00 | 1.50 | 1.87 | 1.70 | 0.00 | 0.01 | 0.00 | 0.989 | 0.854 | 91.79 | 15.6 |
| 11.0 | 0.23 | -0.20 | 0.06 | 0.00 | -0.02 | 0.00 | 1.37 | 1.60 | 1.83 | 0.00 | -0.01 | 0.00 | 0.903 | 0.885 | 98.72 | 18.1 |
| 11.5 | 0.22 | -0.07 | -0.05 | 0.00 | 0.02 | 0.00 | 1.13 | 1.19 | 1.42 | 0.00 | -0.02 | 0.00 | 0.800 | 0.778 | 90.70 | 16.8 |
| 12.0 | 0.32 | -0.01 | -0.05 | 0.00 | 0.00 | 0.00 | 0.92 | 0.88 | 1.17 | 0.00 | -0.01 | 0.00 | 0.734 | 0.673 | 81.90 | 15.4 |
| 12.5 | 0.55 | 0.21 | -0.07 | 0.00 | 0.00 | 0.00 | 0.80 | 0.75 | 0.91 | 0.00 | 0.02 | 0.00 | 0.736 | 0.557 | 70.60 | 12.3 |
| 13.0 | 0.66 | 0.34 | 0.20 | 0.00 | -0.01 | 0.00 | 0.81 | 0.69 | 0.65 | 0.00 | -0.03 | 0.00 | 0.781 | 0.457 | 60.24 | 8.4 |
| 13.5 | 0.68 | 0.50 | 0.35 | 0.00 | 0.02 | 0.00 | 0.92 | 0.66 | 0.58 | 0.00 | 0.02 | 0.00 | 0.835 | 0.431 | 58.93 | 6.4 |
| 14.0 | 0.70 | 0.55 | 0.52 | 0.00 | 0.02 | 0.00 | 0.87 | 0.65 | 0.57 | 0.00 | 0.03 | 0.00 | 0.866 | 0.403 | 57.23 | 5.1 |
| 14.5 | 0.53 | 0.54 | 0.58 | 0.00 | 0.00 | 0.00 | 0.73 | 0.72 | 0.58 | 0.00 | 0.02 | 0.00 | 0.843 | 0.400 | 58.84 | 5.2 |
| 15.0 | 0.61 | 0.55 | 0.60 | 0.00 | -0.02 | 0.00 | 0.69 | 0.69 | 0.57 | 0.00 | 0.02 | 0.00 | 0.856 | 0.380 | 57.83 | 4.6 |
| 15.5 | 0.64 | 0.53 | 0.68 | 0.00 | 0.01 | 0.00 | 0.55 | 0.48 | 0.53 | 0.00 | 0.00 | 0.00 | 0.844 | 0.308 | 48.38 | 3.5 |
| 16.0 | 0.70 | 0.69 | 0.68 | 0.00 | 0.00 | 0.00 | 0.50 | 0.46 | 0.53 | 0.00 | 0.01 | 0.00 | 0.876 | 0.283 | 45.91 | 2.7 |
| 16.5 | 0.84 | 0.70 | 0.72 | 0.00 | 0.01 | 0.00 | 0.44 | 0.41 | 0.46 | 0.00 | 0.01 | 0.00 | 0.901 | 0.242 | 40.46 | 1.9 |
| 17.0 | 0.92 | 0.78 | 0.74 | 0.00 | -0.01 | 0.00 | 0.51 | 0.33 | 0.36 | 0.00 | -0.01 | 0.00 | 0.927 | 0.216 | 37.18 | 1.4 |
| 17.5 | 0.92 | 0.88 | 0.84 | 0.00 | 0.00 | 0.00 | 0.41 | 0.28 | 0.28 | 0.00 | 0.01 | 0.00 | 0.954 | 0.170 | 30.18 | 0.8 |
| 18.0 | 1.03 | 1.01 | 1.00 | 0.00 | -0.01 | 0.00 | 0.35 | 0.23 | 0.22 | 0.00 | 0.01 | 0.00 | 1.015 | 0.130 | 23.68 | 0.4 |
| 18.5 | 1.15 | 1.17 | 1.20 | 0.00 | -0.01 | 0.00 | 0.26 | 0.23 | 0.21 | 0.00 | -0.01 | 0.00 | 1.087 | 0.106 | 19.93 | 0.4 |

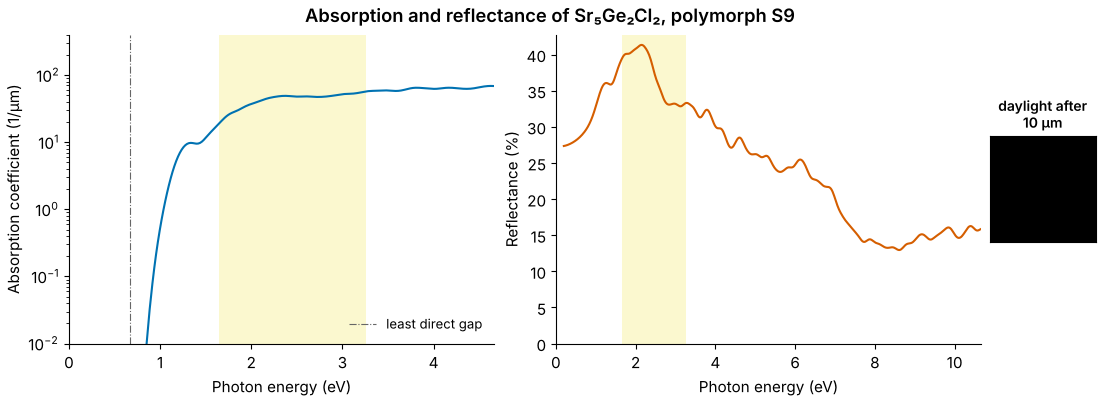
The absorption coefficient of the mean permittivity (left), and the reflectance face on as a mean over polarisations, smoothed by 0.05 eV (middle), moved up by 0.15 eV to HSE06's gap. Yellow marks the visible range. The square is the colour of daylight after 10 µm of the crystal, with no loss to reflection.

Daylight that has passed 10 µm of the crystal has the CIELAB coordinates L* 0, a* 0, b* 0, which is black. With no shift it has L* 0, a* 0, b* 0, which is black. Daylight and the eye are the CIE's standards, D65 and the observer of 1931.

These are the most prominent peaks of the mean ε₂ between bands below 11 eV, after smoothing by 0.1 eV. The shares are those of the transitions within 0.25 eV of each, by the shells on which they start and end.

| Energy (eV) | ε₂ | Largest shares |
| --- | --- | --- |
| 2.08 | 12.68 | Ge p → Sr d 44% and Sr d → Sr d 23% |

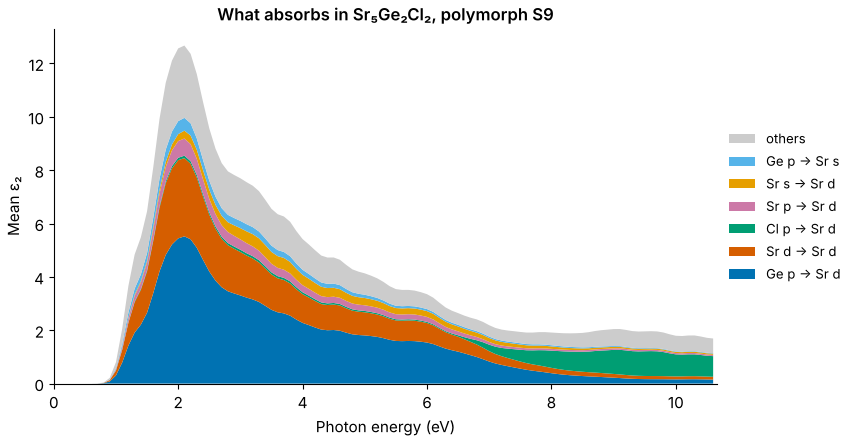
The mean ε₂, moved up by 0.15 eV to HSE06's gap, smoothed by 0.1 eV and split by the shells on which its transitions start and end. The shares are those at the coarser mesh's points, by the states' weights in the atoms' spheres.

#### Energy loss and films

A fast electron loses energy in proportion to −Im(1/ε), which peaks at a plasmon, where ε₁ passes through zero. A peak at which ε₁ stays far from zero comes from transitions between bands, and the main plasmon can lie above the range shown. Local fields, which are left out, move such peaks, and transitions above 30 eV count here only by their static part.

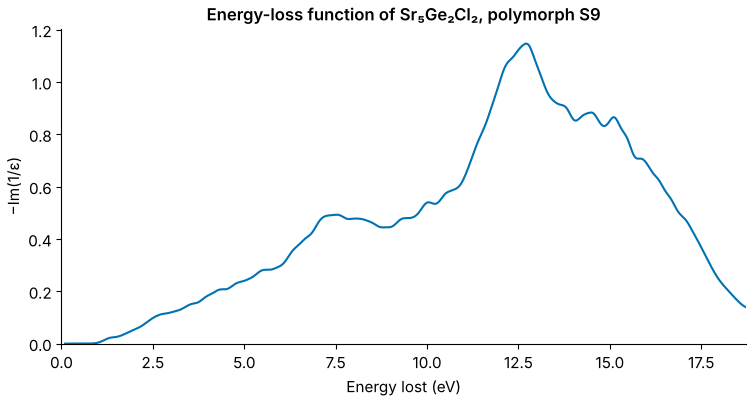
The loss function of the mean permittivity, as fast electrons would see it at small angles, moved up by 0.15 eV to HSE06's gap, smoothed by 0.1 eV.

| Peak (eV) | −Im(1/ε) | ε₁ there | ε₂ there |
| --- | --- | --- | --- |
| 12.72 | 1.15 | 0.28 | 0.76 |

A free-standing film of thickness d passes the share |(1 − r²) e^(iδ) / (1 − r² e^(2iδ))|² of the light, with r = (√ε − 1)/(√ε + 1) and δ = 2π √ε d/λ. The table gives it in %, for the mean permittivity.

| Wavelength (nm) | 50 nm | 200 nm | 1000 nm |
| --- | --- | --- | --- |
| 193 | 2.7 | 0.0 | 0.0 |
| 248 | 3.0 | 0.0 | 0.0 |
| 355 | 4.1 | 0.0 | 0.0 |
| 405 | 5.0 | 0.0 | 0.0 |
| 486 | 5.6 | 0.0 | 0.0 |
| 589 | 5.6 | 0.0 | 0.0 |
| 656 | 7.9 | 0.1 | 0.0 |
| 1064 | 21.5 | 12.3 | 0.3 |
| 1550 | 49.9 | 76.2 | 30.2 |
| 2500 | 74.3 | 31.6 | 34.0 |

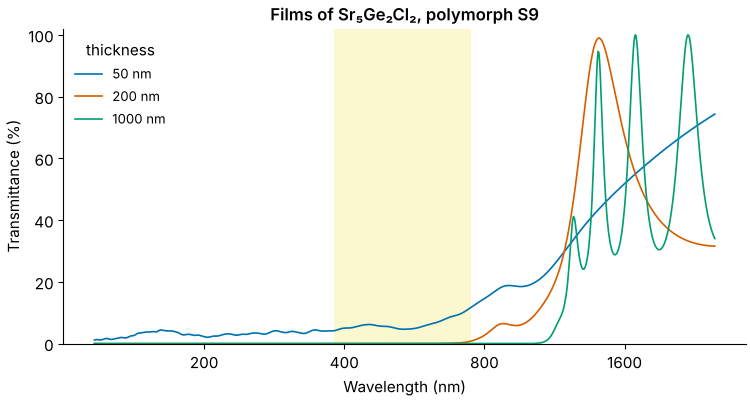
The transmittance of free-standing films of fine grains, with their interference fringes, moved up by 0.15 eV to HSE06's gap. Yellow marks the visible range.

#### Refractive index

Under the gap the principal indices are the roots of the tensor's eigenvalues, and the birefringence is the greatest less the least. The lattice's part, which lowers the index in the infrared, is left out.

| Wavelength (nm) | Least | Middle | Greatest | Mean | Birefringence |
| --- | --- | --- | --- | --- | --- |
| 2500 | 3.168 | 3.170 | 3.433 | 3.257 | 0.264 |
| 5000 | 3.118 | 3.123 | 3.353 | 3.198 | 0.235 |

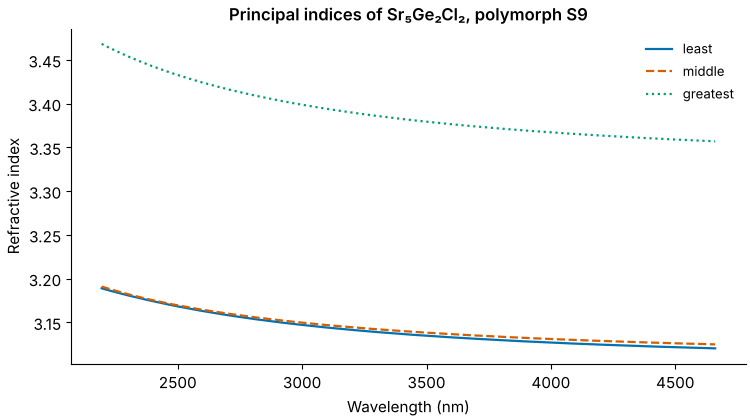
The three principal refractive indices where the crystal doesn't absorb by direct transitions, moved up by 0.15 eV to HSE06's gap. The lattice's part is left out.

Up to 0.50 eV the mean permittivity fits Sellmeier's form n² = 5.4297 + 4.6936 λ²/(λ² − 0.60082), with λ in µm, and misses by 7.5e-05 as a root mean square. From it come the group index, n − λ dn/dλ, and the dispersion of the group velocity, λ³/(2πc²) d²n/dλ². The lattice's part, which turns the dispersion negative in the infrared, is left out.

| Wavelength (nm) | Index | Group index | Dispersion (fs²/mm) |
| --- | --- | --- | --- |
| 2500 | 3.259 | 3.429 | 2531 |

#### Excitons

The band structure's run gave the edges' curvatures along x, y and z, as inverse masses in units of the free electron's: 5.165, 0.861, -0.693 for holes and 5.816, 4.556, 2.121 for electrons. Their means are 1.778 and 4.164, so the reduced mass is μ = 1/(1.778 + 4.164) = 0.168. With the electronic permittivity ε = 10.12, the hydrogen model binds an exciton by 13.606 eV × μ/ε² = 22 meV, at a radius of 0.529 Å × ε/μ = 31.8 Å. The model leaves out the masses' anisotropy, and the lattice's own screening, which would lower the binding. kT at 300 K is 25.9 meV.

#### As a solar absorber

A film of thickness d with a mirror behind it absorbs the share 1 − exp(−2αd) of each energy in the standard spectrum AM1.5G (ASTM G173, 1000 W/m²), which gives its short-circuit current J. Its dark current is taken as the emission of a perfect absorber with its gap of 0.6651 eV, without spin–orbit coupling, at 300 K: J₀ = 2πq (kT)³ (x² + 2x + 2) exp(−x)/(h³c²) = 1.31e-06 mA/cm², with q the electron's charge and x the gap over kT. So a weak edge lowers the current, and isn't allowed to raise the open-circuit voltage, V = kT ln(J/J₀ + 1)/q. The efficiency is the greatest power on the diode's curve, J × V × the fill factor, over the sunlight's. All the sunlight above the gap would give 61.1 mA/cm² and 22.0%, which is Shockley and Queisser's limit. Defects, reflection and transport are left out.

| Thickness (nm) | J (mA/cm²) | Share of the light above the gap (%) | V (V) | Fill factor | Efficiency (%) |
| --- | --- | --- | --- | --- | --- |
| 50 | 35.68 | 58 | 0.443 | 0.786 | 12.4 |
| 100 | 41.30 | 68 | 0.446 | 0.787 | 14.5 |
| 200 | 44.90 | 74 | 0.448 | 0.788 | 15.9 |
| 500 | 47.61 | 78 | 0.450 | 0.788 | 16.9 |
| 1000 | 49.22 | 81 | 0.451 | 0.788 | 17.5 |
| 2000 | 50.57 | 83 | 0.452 | 0.789 | 18.0 |
| 5000 | 51.74 | 85 | 0.452 | 0.789 | 18.4 |

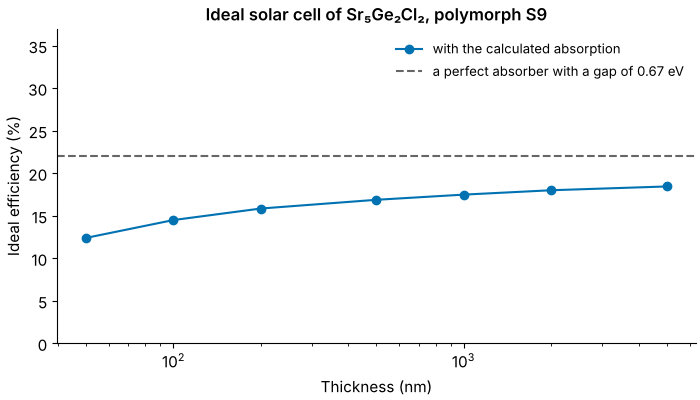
An ideal solar cell's efficiency against the film's thickness, with two passes of the light and a perfect absorber's dark current.

#### Error bars

Each value was found again from the coarser mesh's spectrum, and with the gap raised by its own error bar. Its error bar is the root of the sum of the two changes' squares. That covers the sampling of the Brillouin zone alone, and not along a₃, where both meshes have the same count. The last column has each value with r²SCAN+rVV10's own gap, and so shows how much it hangs on the functional. Neither covers excitons, local fields or the lattice's motion.

|  | Finer mesh | Coarser mesh | Gap raised by its error bar | ± | With no shift |
| --- | --- | --- | --- | --- | --- |
| Mean electronic permittivity after the shift | 10.123 | 9.830 | 10.036 | 0.306 | 10.700 |
| Least principal permittivity | 9.625 | 9.594 | 9.548 | 0.083 | 10.135 |
| Greatest principal permittivity | 11.084 | 10.240 | 10.977 | 0.852 | 11.803 |
| Mean index at 2500 nm | 3.2569 | 3.2033 | 3.2402 | 0.0561 | – |
| Birefringence at 2500 nm without local fields | 0.2644 | 0.1255 | 0.2585 | 0.1390 | – |
| Energy at which absorption first reaches 1 per µm (eV) | 1.038 | 1.152 | 1.061 | 0.117 | 0.900 |
| Absorption 0.5 eV above the least direct gap (1/µm) | 4.76 | 1.25 | 4.87 | 3.52 | 4.12 |
| Absorption 1 eV above the least direct gap (1/µm) | 20.17 | 18.28 | 20.48 | 1.92 | 18.26 |
| Ideal solar efficiency of a 500 nm film (%) | 16.88 | 15.12 | 17.50 | 1.87 | 12.10 |
| Ideal solar efficiency of a 2 µm film (%) | 18.00 | 16.00 | 18.70 | 2.12 | 12.67 |
| Solar limit of a perfect absorber with the same gap (%) | 22.02 | 22.02 | 23.23 | 1.21 | 15.65 |
| Reflectance at 589 nm (%) | 41.33 | 40.68 | 41.17 | 0.67 | 40.80 |

The error bar of HSE06's gaps is the 0.0241 eV between its two meshes, and covers the mesh alone.

#### Limits

The shift rests on HSE06. Another hybrid can give another gap, which the error bars don't cover.

Local fields differ between the axes, so they can change the birefringence by far more than its error bar here. A self-consistent response to a field includes them, and this spectrum doesn't.

Gaussians at a few k-points give the absorption just above the edge as separate bumps, and what they spill under the least direct gap is cut from ε₂ but kept in ε₁. So the onset and any thin film's efficiency are rough.





Further known sources of error: the limited number of empty bands.

## Carrier masses of Sr5Ge2Cl2 (S9)

The bands are VASP's, in r²SCAN, with a Hubbard U where the polymorph has one.

The values are those of state S9, which stands for the polymorph.

### The bands

The cell, in Å, is the one relaxed in r²SCAN+rVV10, with 54 atoms. Tensors below are in its Cartesian frame, directions in square brackets are the nearest short multiples of its vectors, within 8°, and k-points are fractions of its reciprocal vectors.

```
    7.5453     0.0016    -0.0023
    0.0015     9.0646    -0.0009
   -3.3360    -0.0063    24.5144
```

The density was found in r²SCAN without spin–orbit coupling, in VASP, with plane waves to 500 eV on a 4×3×2 mesh. rVV10, which serves the forces, is left out.

VASP printed these iterations, with the energy, its change and the residuals:

```
       N       E                     dE             d eps       ncg     rms          rms(c)
DAV:   1    -0.907237113436E+03   -0.90724E+03   -0.17364E+01  9765   0.120E+01    0.680E+01
DAV:   2    -0.907031381417E+03    0.20573E+00   -0.11677E+00 13365   0.432E+00    0.378E+01
DAV:   3    -0.907029452872E+03    0.19285E-02   -0.79523E-01 12195   0.204E+00    0.260E+00
DAV:   4    -0.907011198368E+03    0.18255E-01   -0.20005E-01 12870   0.159E+00    0.363E+00
DAV:   5    -0.907013727475E+03   -0.25291E-02   -0.19388E-02 14280   0.298E-01    0.464E-01
DAV:   6    -0.907013314909E+03    0.41257E-03   -0.16526E-03  9270   0.164E-01    0.226E-01
DAV:   7    -0.907013206481E+03    0.10843E-03   -0.24712E-04  6765   0.533E-02    0.140E-01
DAV:   8    -0.907013182579E+03    0.23903E-04   -0.50819E-05  5880   0.305E-02    0.246E-02
DAV:   9    -0.907013186660E+03   -0.40819E-05   -0.15873E-05  5880   0.152E-02
   1 F= -.90701319E+03 E0= -.90701319E+03  d E =-.615043E-26
```

Transport needs the bands' slopes within a few kT of each edge, which a uniform mesh smooths over where a valley is narrow. So the levels were found on a 6×6×2 mesh, and its spacing was then halved, up to three times, wherever a band bends sharply near an edge. That gave 113 distinct k-points, 40 of them on the uniform mesh. 24 valence and 19 conduction bands come within 1.2 eV of the edges, and BoltzTraP2 fitted each by a Fourier series that reaches 201 Å in real space. The density, the levels and the fit took 12190 s on 60 CPUs (Intel Xeon).

These are the levels in eV that VASP returned at those k-points, beginning with the nearest to either edge. V1 is the highest valence level and C1 the lowest conduction level.

| k | V3 | V2 | V1 | C1 | C2 | C3 |
| --- | --- | --- | --- | --- | --- | --- |
| (0, 0, 0.5) | 4.0599 | 4.1051 | 4.1919 | 4.8083 | 4.8731 | 4.9523 |
| (0, 0, 0) | 4.0436 | 4.1344 | 4.1761 | 4.7257 | 4.9432 | 4.9594 |
| (0, 0, 0.375) | 4.0567 | 4.1097 | 4.1901 | 4.7885 | 4.8912 | 4.9533 |
| (0, 0.042, 0.5) | 4.0573 | 4.1027 | 4.1889 | 4.8181 | 4.8817 | 4.9555 |
| (0, 0.042, 0.375) | 4.0542 | 4.1072 | 4.1872 | 4.7994 | 4.8990 | 4.9564 |
| (0, 0.042, −0.375) | 4.0541 | 4.1071 | 4.1872 | 4.7996 | 4.8986 | 4.9566 |
| (0, 0, 0.25) | 4.0506 | 4.1197 | 4.1853 | 4.7573 | 4.9181 | 4.9558 |
| (0, 0, 0.125) | 4.0455 | 4.1298 | 4.1793 | 4.7341 | 4.9367 | 4.9583 |
| (0, 0.042, 0.25) | 4.0481 | 4.1171 | 4.1825 | 4.7702 | 4.9247 | 4.9589 |
| (0, 0.042, −0.25) | 4.0480 | 4.1171 | 4.1825 | 4.7703 | 4.9242 | 4.9593 |
| (0, 0.083, 0.5) | 4.0500 | 4.0955 | 4.1803 | 4.8444 | 4.9056 | 4.9648 |
| (0, 0.042, 0) | 4.0411 | 4.1318 | 4.1734 | 4.7407 | 4.9481 | 4.9633 |
| (0, 0.042, 0.125) | 4.0431 | 4.1272 | 4.1765 | 4.7485 | 4.9423 | 4.9618 |
| (0, 0.042, −0.125) | 4.0430 | 4.1272 | 4.1765 | 4.7486 | 4.9419 | 4.9622 |
| (0, 0.083, −0.25) | 4.0409 | 4.1097 | 4.1742 | 4.8043 | 4.9418 | 4.9695 |
| (0, 0.083, 0.25) | 4.0410 | 4.1098 | 4.1741 | 4.8041 | 4.9429 | 4.9686 |
| (0.042, 0, 0.5) | 4.0362 | 4.0783 | 4.1687 | 4.8269 | 4.8950 | 4.9585 |
| (0.042, 0, −0.375) | 4.0301 | 4.0844 | 4.1672 | 4.8069 | 4.9111 | 4.9612 |
| (0.042, −0.042, 0.5) | 4.0324 | 4.0790 | 4.1669 | 4.8358 | 4.9026 | 4.9621 |
| (0.042, 0.042, 0.5) | 4.0325 | 4.0797 | 4.1666 | 4.8356 | 4.9034 | 4.9615 |
| (0.042, 0, 0.375) | 4.0340 | 4.0829 | 4.1665 | 4.8131 | 4.9089 | 4.9583 |
| (0, 0.083, 0) | 4.0342 | 4.1242 | 4.1655 | 4.7792 | 4.9623 | 4.9747 |
| (0.042, −0.042, −0.375) | 4.0277 | 4.0844 | 4.1655 | 4.8171 | 4.9179 | 4.9647 |
| (0.042, 0.042, −0.375) | 4.0281 | 4.0849 | 4.1652 | 4.8170 | 4.9184 | 4.9642 |
| (0.042, −0.042, 0.375) | 4.0315 | 4.0830 | 4.1647 | 4.8230 | 4.9152 | 4.9624 |
| (0.042, 0.042, 0.375) | 4.0318 | 4.0835 | 4.1644 | 4.8227 | 4.9165 | 4.9613 |
| (0.042, 0, 0) | 4.0196 | 4.1113 | 4.1514 | 4.7532 | 4.9524 | 4.9698 |
| (0.042, 0, −0.25) | 4.0217 | 4.0954 | 4.1623 | 4.7789 | 4.9327 | 4.9657 |
| (0.042, 0, 0.25) | 4.0271 | 4.0946 | 4.1610 | 4.7852 | 4.9332 | 4.9604 |
| (0.042, −0.042, −0.25) | 4.0227 | 4.0945 | 4.1608 | 4.7907 | 4.9382 | 4.9695 |
| (0.042, 0.042, −0.25) | 4.0237 | 4.0949 | 4.1605 | 4.7907 | 4.9388 | 4.9688 |
| (0.042, −0.042, 0.25) | 4.0273 | 4.0935 | 4.1596 | 4.7968 | 4.9376 | 4.9654 |
| (0.042, 0.042, 0.25) | 4.0281 | 4.0940 | 4.1592 | 4.7965 | 4.9395 | 4.9636 |
| (0.042, 0, −0.125) | 4.0165 | 4.1061 | 4.1556 | 4.7590 | 4.9469 | 4.9698 |
| (0.042, 0, 0.125) | 4.0218 | 4.1062 | 4.1544 | 4.7628 | 4.9491 | 4.9649 |
| (0.042, −0.042, −0.125) | 4.0219 | 4.1045 | 4.1544 | 4.7721 | 4.9511 | 4.9742 |
| (0.042, 0.042, −0.125) | 4.0234 | 4.1048 | 4.1541 | 4.7720 | 4.9522 | 4.9732 |
| (0.042, −0.042, 0.125) | 4.0245 | 4.1044 | 4.1534 | 4.7757 | 4.9519 | 4.9708 |
| (0.042, 0.042, 0.125) | 4.0258 | 4.1048 | 4.1529 | 4.7755 | 4.9544 | 4.9684 |
| (0.042, 0.042, 0) | 4.0248 | 4.1096 | 4.1501 | 4.7665 | 4.9573 | 4.9735 |
| (0.042, −0.042, 0) | 4.0232 | 4.1093 | 4.1506 | 4.7667 | 4.9556 | 4.9751 |
| (0, 0.167, 0.5) | 4.0251 | 4.0699 | 4.1484 | 4.9189 | 4.9765 | 4.9999 |
| (0, 0.167, −0.25) | 4.0161 | 4.0832 | 4.1433 | 4.8933 | 4.9975 | 5.0081 |
| (0, 0.167, 0.25) | 4.0161 | 4.0832 | 4.1432 | 4.8929 | 5.0010 | 5.0050 |
| (0, 0.167, 0) | 4.0094 | 4.0962 | 4.1362 | 4.8762 | 5.0105 | 5.0153 |
| (0.083, −0.083, 0.5) | 3.9591 | 4.0373 | 4.1104 | 4.8984 | 4.9686 | 4.9978 |
| (0.083, 0.083, 0.5) | 3.9603 | 4.0388 | 4.1095 | 4.8978 | 4.9734 | 4.9936 |
| (0.083, −0.167, 0.5) | 3.9349 | 4.0368 | 4.1087 | 4.9551 | 5.0138 | 5.0483 |
| (0.083, 0, 0.5) | 3.9839 | 4.0131 | 4.1076 | 4.8735 | 4.9488 | 4.9782 |
| (0.083, 0.167, 0.5) | 3.9364 | 4.0384 | 4.1073 | 4.9549 | 5.0177 | 5.0443 |
| (0.083, −0.167, −0.25) | 3.9359 | 4.0398 | 4.1073 | 4.9400 | 5.0220 | 5.0556 |
| (0.083, −0.083, −0.25) | 3.9704 | 4.0448 | 4.1064 | 4.8710 | 4.9817 | 5.0107 |
| (0.083, 0.167, −0.25) | 3.9376 | 4.0412 | 4.1059 | 4.9397 | 5.0263 | 5.0514 |
| (0.083, 0.083, −0.25) | 3.9721 | 4.0458 | 4.1055 | 4.8707 | 4.9850 | 5.0077 |
| (0.083, −0.167, 0.25) | 3.9392 | 4.0396 | 4.1053 | 4.9453 | 5.0155 | 5.0580 |
| (0.083, −0.083, 0.25) | 3.9711 | 4.0438 | 4.1040 | 4.8790 | 4.9783 | 5.0077 |
| (0.083, 0.167, 0.25) | 3.9409 | 4.0412 | 4.1037 | 4.9444 | 5.0195 | 5.0546 |
| (0.083, −0.167, 0) | 3.9400 | 4.0428 | 4.1036 | 4.9319 | 5.0253 | 5.0615 |
| (0.083, 0.083, 0.25) | 3.9727 | 4.0452 | 4.1029 | 4.8783 | 4.9833 | 5.0033 |
| (0, 0.25, 0.5) | 3.9913 | 4.0340 | 4.1025 | 4.9817 | 5.0379 | 5.0488 |
| (0.083, 0.167, 0) | 3.9420 | 4.0441 | 4.1022 | 4.9311 | 5.0300 | 5.0574 |
| (0.083, 0, −0.25) | 3.9839 | 4.0355 | 4.1013 | 4.8376 | 4.9661 | 4.9932 |
| (0, 0.25, 0.25) | 3.9818 | 4.0460 | 4.0992 | 4.9590 | 5.0481 | 5.0655 |
| (0, 0.25, −0.25) | 3.9818 | 4.0459 | 4.0992 | 4.9594 | 5.0478 | 5.0651 |
| (0.083, −0.083, 0) | 3.9811 | 4.0519 | 4.0987 | 4.8574 | 4.9869 | 5.0190 |
| (0.083, 0, 0.25) | 3.9842 | 4.0314 | 4.0985 | 4.8471 | 4.9724 | 4.9797 |
| (0.083, 0.083, 0) | 3.9832 | 4.0528 | 4.0977 | 4.8569 | 4.9903 | 5.0161 |
| (0.083, 0, 0) | 4.0005 | 4.0501 | 4.0886 | 4.8200 | 4.9756 | 4.9998 |
| (0, 0.25, 0) | 3.9746 | 4.0568 | 4.0947 | 4.9438 | 5.0593 | 5.0720 |
| (0.083, −0.25, −0.25) | 3.8925 | 4.0126 | 4.0908 | 4.9988 | 5.0689 | 5.1095 |
| (0.083, −0.25, 0.5) | 3.8959 | 4.0104 | 4.0904 | 5.0124 | 5.0631 | 5.1013 |
| (0.083, 0.25, −0.25) | 3.8941 | 4.0141 | 4.0891 | 4.9990 | 5.0723 | 5.1055 |
| (0.083, 0.25, 0.5) | 3.8973 | 4.0120 | 4.0886 | 5.0127 | 5.0665 | 5.0972 |
| (0.083, −0.25, 0) | 3.8940 | 4.0150 | 4.0885 | 4.9917 | 5.0766 | 5.1098 |
| (0.083, −0.25, 0.25) | 3.8972 | 4.0127 | 4.0882 | 5.0045 | 5.0654 | 5.1088 |
| (0.083, 0.25, 0) | 3.8957 | 4.0165 | 4.0868 | 4.9913 | 5.0811 | 5.1053 |
| (0.083, 0.25, 0.25) | 3.8988 | 4.0143 | 4.0863 | 5.0041 | 5.0688 | 5.1056 |
| (0, 0.333, 0.5) | 3.9543 | 3.9936 | 4.0495 | 5.0220 | 5.0715 | 5.0960 |
| (0, 0.333, 0) | 3.9340 | 4.0135 | 4.0478 | 4.9765 | 5.0981 | 5.1194 |
| (0.167, −0.333, 0) | 3.8920 | 3.9307 | 4.0216 | 5.1090 | 5.1889 | 5.2138 |
| (0.167, −0.333, 0.5) | 3.8926 | 3.9253 | 4.0213 | 5.1169 | 5.1766 | 5.2291 |
| (0.167, −0.167, 0) | 3.8423 | 3.9624 | 4.0211 | 5.0188 | 5.0922 | 5.1484 |
| (0.167, 0.167, 0) | 3.8433 | 3.9634 | 4.0210 | 5.0177 | 5.0942 | 5.1479 |
| (0.167, −0.167, 0.5) | 3.8388 | 3.9630 | 4.0206 | 5.0220 | 5.0851 | 5.1511 |
| (0.167, 0.167, 0.5) | 3.8395 | 3.9644 | 4.0202 | 5.0222 | 5.0853 | 5.1511 |
| (0.167, 0.333, 0) | 3.8940 | 3.9327 | 4.0201 | 5.1089 | 5.1910 | 5.2117 |
| (0.167, 0.333, 0.5) | 3.8947 | 3.9273 | 4.0199 | 5.1168 | 5.1788 | 5.2276 |
| (0.5, 0, 0.5) | 3.7779 | 3.8509 | 4.0128 | 5.2880 | 5.3119 | 5.3611 |
| (0.5, 0.167, 0.5) | 3.7832 | 3.8480 | 4.0006 | 5.3154 | 5.3279 | 5.3784 |
| (0.5, 0, 0) | 3.7871 | 3.9176 | 3.9859 | 5.2740 | 5.3080 | 5.3629 |
| (0.167, 0, 0) | 3.8770 | 3.8990 | 3.9832 | 4.9704 | 5.0460 | 5.1076 |
| (0.167, 0.5, 0) | 3.8416 | 3.9732 | 3.9751 | 5.1769 | 5.1788 | 5.2816 |
| (0.5, 0.167, 0) | 3.7897 | 3.9141 | 3.9746 | 5.3108 | 5.3281 | 5.3663 |
| (0.167, 0, 0.5) | 3.8726 | 3.9194 | 3.9739 | 4.9869 | 5.0426 | 5.0960 |
| (0.167, 0.5, 0.5) | 3.8433 | 3.9700 | 3.9721 | 5.2029 | 5.2047 | 5.2553 |
| (0, 0.5, 0) | 3.8934 | 3.9671 | 3.9681 | 5.0551 | 5.0563 | 5.1615 |
| (0.333, 0.333, 0) | 3.8591 | 3.9079 | 3.9675 | 5.2239 | 5.2979 | 5.3651 |
| (0.333, −0.333, 0) | 3.8592 | 3.9066 | 3.9660 | 5.2231 | 5.2999 | 5.3647 |
| (0.333, 0.333, 0.5) | 3.8445 | 3.9160 | 3.9655 | 5.2304 | 5.2998 | 5.3669 |
| (0.5, 0.333, 0.5) | 3.8102 | 3.8489 | 3.9643 | 5.3521 | 5.3766 | 5.4387 |
| (0.333, −0.333, 0.5) | 3.8433 | 3.9156 | 3.9639 | 5.2300 | 5.2990 | 5.3664 |
| (0.333, 0.167, 0.5) | 3.7924 | 3.8850 | 3.9562 | 5.1792 | 5.2381 | 5.3164 |
| (0.333, −0.167, 0.5) | 3.7934 | 3.8839 | 3.9553 | 5.1793 | 5.2379 | 5.3154 |
| (0.333, 0.167, 0) | 3.8223 | 3.8816 | 3.9509 | 5.1781 | 5.2400 | 5.3198 |
| (0.333, −0.167, 0) | 3.8230 | 3.8804 | 3.9498 | 5.1782 | 5.2405 | 5.3185 |
| (0, 0.5, 0.5) | 3.9190 | 3.9446 | 3.9460 | 5.1066 | 5.1077 | 5.1391 |
| (0.333, 0.5, 0) | 3.8340 | 3.9395 | 3.9406 | 5.3132 | 5.3163 | 5.4369 |
| (0.333, 0.5, 0.5) | 3.8317 | 3.9391 | 3.9404 | 5.3196 | 5.3217 | 5.4330 |
| (0.5, 0.333, 0) | 3.8163 | 3.8998 | 3.9394 | 5.3472 | 5.3875 | 5.4509 |
| (0.333, 0, 0.5) | 3.7831 | 3.8588 | 3.9389 | 5.1772 | 5.2350 | 5.3232 |
| (0.333, 0, 0) | 3.7892 | 3.8859 | 3.9144 | 5.1779 | 5.2395 | 5.3146 |
| (0.5, 0.5, 0.5) | 3.7902 | 3.9075 | 3.9083 | 5.4090 | 5.4127 | 5.4939 |
| (0.5, 0.5, 0) | 3.8618 | 3.8805 | 3.8824 | 5.4103 | 5.4136 | 5.4919 |

BoltzTraP2 returned 4.1918 eV for the valence band's top and 4.7257 eV for the conduction band's bottom. Their difference is a gap of 0.534 eV, against 0.516 eV in the run that relaxed the cell, which had rVV10 and other settings. A semilocal gap is too narrow, and a hybrid functional widens it by mixing in exact exchange. In separate runs in our DFT code, the dielectric-dependent hybrid of r²SCAN made this state's gap 0.345 eV wider than r²SCAN did, so for transport the two sides were moved that much further apart. That matters only for carriers that heat excites across it, and leaves the masses as they are.

A series can swing between its points, so 24 further k-points beside the edges were calculated and kept out of the fit:

| k | V1 calculated | V1 fitted | C1 calculated | C1 fitted |
| --- | --- | --- | --- | --- |
| (−0.005, 0.007, 0.035) | 4.1760 | 4.1760 | 4.7272 | 4.7272 |
| (0.026, −0.019, 0.026) | 4.1658 | 4.1661 | 4.7406 | 4.7406 |
| (0.016, 0.047, −0.095) | 4.1712 | 4.1712 | 4.7526 | 4.7526 |
| (0.068, −0.038, −0.176) | 4.1231 | 4.1228 | 4.8115 | 4.8115 |
| (−0.005, 0.007, −0.464) | 4.1913 | 4.1913 | 4.8070 | 4.8071 |
| (0.026, −0.019, −0.474) | 4.1821 | 4.1821 | 4.8161 | 4.8162 |
| (0.016, 0.047, 0.405) | 4.1835 | 4.1836 | 4.8130 | 4.8132 |
| (0.068, −0.038, 0.324) | 4.1285 | 4.1279 | 4.8438 | 4.8438 |
| (−0.005, 0.174, 0.035) | 4.1333 | 4.1332 | 4.8842 | 4.8843 |
| (0.026, 0.148, 0.026) | 4.1398 | 4.1398 | 4.8624 | 4.8623 |
| (0.016, 0.214, −0.095) | 4.1147 | 4.1144 | 4.9241 | 4.9246 |
| (0.068, 0.129, −0.176) | 4.1213 | 4.1207 | 4.8841 | 4.8842 |
| (−0.005, 0.174, −0.464) | 4.1447 | 4.1447 | 4.9248 | 4.9248 |
| (0.026, 0.148, −0.474) | 4.1517 | 4.1517 | 4.9054 | 4.9051 |
| (0.016, 0.214, 0.405) | 4.1218 | 4.1217 | 4.9548 | 4.9554 |
| (0.068, 0.129, 0.324) | 4.1235 | 4.1231 | 4.9048 | 4.9049 |
| (−0.005, 0.341, −0.464) | 4.0449 | 4.0440 | 5.0242 | 5.0257 |
| (0.026, 0.315, −0.474) | 4.0633 | 4.0622 | 5.0167 | 5.0164 |
| (0.016, 0.381, 0.405) | 4.0191 | 4.0114 | 5.0362 | 5.0493 |
| (0.068, 0.295, 0.324) | 4.0727 | 4.0691 | 5.0217 | 5.0225 |
| (0.162, 0.007, 0.035) | 3.9842 | 3.9878 | 4.9638 | 4.9636 |
| (0.193, −0.019, 0.026) | 3.9617 | 3.9581 | 5.0107 | 5.0110 |
| (0.183, 0.047, −0.095) | 3.9806 | 3.9710 | 4.9968 | 4.9978 |
| (0.235, −0.038, −0.176) | 3.9451 | 3.9318 | 5.0652 | 5.0660 |

Over all the bands, weighted by how near each level is to its edge, the root mean square miss is 2.2 meV. The series doesn't overshoot the calculated edges.

### Valleys and band edges

A valley is a minimum of a band's distance from the gap. Minima with a barrier of under 15 meV between them count as one valley, which is placed at a point of symmetry if it holds one, and its depth is that of its lowest point. These lie within 0.3 eV of their edge. Copies are those that symmetry makes, less any that are joined in that way, and more copies or bands hold more carriers at the same energy.

| Carriers | k | Depth (eV) | Copies | Bands |
| --- | --- | --- | --- | --- |
| holes | (0, 0, 0.5) | 0.000 | 1 | 1 |
| holes | (0, 0, 0) | 0.058 | 1 | 1 |
| holes | (0, 0, 0.5) | 0.132 | 1 | 1 |
| holes | (0, 0, 0) | 0.172 | 1 | 1 |
| holes | (0.5, 0, 0.5) | 0.179 | 1 | 1 |
| holes | (0.5, 0, 0) | 0.274 | 1 | 1 |
| holes | (0, 0.5, 0.5) | 0.275 | 1 | 1 |
| electrons | (0, 0, 0) | 0.000 | 1 | 1 |
| electrons | (0, 0, 0.5) | 0.147 | 1 | 1 |
| electrons | (0, 0, 0.5) | 0.227 | 1 | 1 |

The highest valence band is 0.31 eV wide among the calculated points, and the lowest conduction band 0.68 eV.

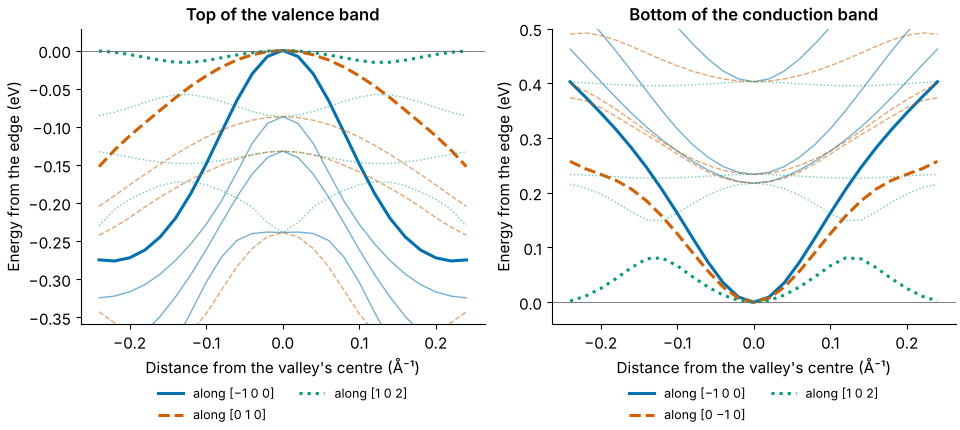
The interpolated bands of Sr5Ge2Cl2 (S9) near each edge, in r²SCAN, along the three principal axes of that side's conductivity. Thick lines are the band at the edge, and thin ones any of the next three that come into view. The two panels have their own scales.

The band at the holes' edge, in eV from that edge, through k = (0, 0, 0.5):

| Distance (Å⁻¹) | Along [−1 0 0] | Along [0 1 0] | Along [1 0 2] |
| --- | --- | --- | --- |
| −0.24 | −0.2746 | −0.1523 | −0.0005 |
| −0.22 | −0.2760 | −0.1308 | −0.0023 |
| −0.20 | −0.2719 | −0.1120 | −0.0052 |
| −0.18 | −0.2616 | −0.0949 | −0.0089 |
| −0.16 | −0.2444 | −0.0782 | −0.0126 |
| −0.14 | −0.2198 | −0.0618 | −0.0153 |
| −0.12 | −0.1874 | −0.0466 | −0.0155 |
| −0.10 | −0.1489 | −0.0332 | −0.0132 |
| −0.08 | −0.1070 | −0.0217 | −0.0095 |
| −0.06 | −0.0657 | −0.0124 | −0.0058 |
| −0.04 | −0.0307 | −0.0056 | −0.0027 |
| −0.02 | −0.0078 | −0.0014 | −0.0007 |
| 0.00 | 0.0001 | 0.0001 | 0.0001 |
| 0.02 | −0.0078 | −0.0014 | −0.0007 |
| 0.04 | −0.0307 | −0.0056 | −0.0027 |
| 0.06 | −0.0657 | −0.0124 | −0.0058 |
| 0.08 | −0.1070 | −0.0217 | −0.0095 |
| 0.10 | −0.1489 | −0.0332 | −0.0132 |
| 0.12 | −0.1874 | −0.0466 | −0.0155 |
| 0.14 | −0.2198 | −0.0618 | −0.0153 |
| 0.16 | −0.2444 | −0.0782 | −0.0126 |
| 0.18 | −0.2616 | −0.0949 | −0.0089 |
| 0.20 | −0.2719 | −0.1120 | −0.0052 |
| 0.22 | −0.2760 | −0.1308 | −0.0023 |
| 0.24 | −0.2746 | −0.1523 | −0.0005 |

Its rise is its mean move away from the gap at ±0.04 Å⁻¹, and a parabola has m/mₑ = 3.81 eV Å² × k² over that rise. These masses are the fitted series' at this one point, and the next section's average over all the warm carriers.

| Along | Rise (meV) | Mass (mₑ) |
| --- | --- | --- |
| [−1 0 0] | 30.80 | 0.20 |
| [0 1 0] | 5.70 | 1.1 |
| [1 0 2] | 2.80 | 2.2 |

The band at the electrons' edge, in eV from that edge, through k = (0, 0, 0):

| Distance (Å⁻¹) | Along [−1 0 0] | Along [0 −1 0] | Along [1 0 2] |
| --- | --- | --- | --- |
| −0.24 | 0.4029 | 0.2575 | 0.0023 |
| −0.22 | 0.3751 | 0.2440 | 0.0109 |
| −0.20 | 0.3462 | 0.2338 | 0.0251 |
| −0.18 | 0.3156 | 0.2227 | 0.0431 |
| −0.16 | 0.2825 | 0.2070 | 0.0631 |
| −0.14 | 0.2462 | 0.1851 | 0.0794 |
| −0.12 | 0.2061 | 0.1574 | 0.0810 |
| −0.10 | 0.1628 | 0.1252 | 0.0666 |
| −0.08 | 0.1176 | 0.0908 | 0.0466 |
| −0.06 | 0.0737 | 0.0571 | 0.0280 |
| −0.04 | 0.0357 | 0.0277 | 0.0130 |
| −0.02 | 0.0095 | 0.0074 | 0.0033 |
| 0.00 | 0.0000 | 0.0000 | 0.0000 |
| 0.02 | 0.0095 | 0.0074 | 0.0033 |
| 0.04 | 0.0357 | 0.0277 | 0.0130 |
| 0.06 | 0.0737 | 0.0571 | 0.0280 |
| 0.08 | 0.1176 | 0.0908 | 0.0466 |
| 0.10 | 0.1628 | 0.1252 | 0.0666 |
| 0.12 | 0.2061 | 0.1574 | 0.0810 |
| 0.14 | 0.2462 | 0.1851 | 0.0794 |
| 0.16 | 0.2825 | 0.2070 | 0.0631 |
| 0.18 | 0.3156 | 0.2227 | 0.0431 |
| 0.20 | 0.3462 | 0.2338 | 0.0251 |
| 0.22 | 0.3751 | 0.2440 | 0.0109 |
| 0.24 | 0.4029 | 0.2575 | 0.0023 |

Its rises and masses are found in the same way.

| Along | Rise (meV) | Mass (mₑ) |
| --- | --- | --- |
| [−1 0 0] | 35.70 | 0.17 |
| [0 −1 0] | 27.70 | 0.22 |
| [1 0 2] | 13.00 | 0.47 |

### Effective masses

The mass that counts for conduction averages over every valley and band that the carriers occupy. With one time τ between collisions, σ = ne²τ/m, so the calculated σ/τ and n give the tensor 1/m without any knowledge of τ.

For holes at 300 K, BoltzTraP2 returned these densities and conductivities, with σ/τ in 10¹⁶ S/(m s):

| Fermi level into the band (eV) | Holes per cm³ | xx | xy | xz | yy | yz | zz |
| --- | --- | --- | --- | --- | --- | --- | --- |
| −0.190 | 1.41×10¹⁶ | 0.1374 | 0.0008 | −0.0007 | 0.0255 | 0.0000 | 0.0034 |
| −0.170 | 3.06×10¹⁶ | 0.2977 | 0.0017 | −0.0016 | 0.0552 | 0.0000 | 0.0074 |
| −0.150 | 6.63×10¹⁶ | 0.6450 | 0.0037 | −0.0034 | 0.1196 | −0.0001 | 0.0160 |
| −0.130 | 1.44×10¹⁷ | 1.3961 | 0.0080 | −0.0073 | 0.2590 | −0.0002 | 0.0345 |
| −0.110 | 3.11×10¹⁷ | 3.0167 | 0.0173 | −0.0158 | 0.5597 | −0.0003 | 0.0745 |
| −0.090 | 6.70×10¹⁷ | 6.4955 | 0.0372 | −0.0339 | 1.2059 | −0.0007 | 0.1599 |
| −0.070 | 1.44×10¹⁸ | 13.8806 | 0.0794 | −0.0718 | 2.5800 | −0.0015 | 0.3394 |
| −0.050 | 3.04×10¹⁸ | 29.2070 | 0.1670 | −0.1485 | 5.4425 | −0.0030 | 0.7048 |
| −0.030 | 6.29×10¹⁸ | 59.6476 | 0.3403 | −0.2926 | 11.1738 | −0.0059 | 1.4037 |
| −0.010 | 1.25×10¹⁹ | 115.6500 | 0.6554 | −0.5320 | 21.8977 | −0.0107 | 2.6113 |
| +0.010 | 2.34×10¹⁹ | 207.6870 | 1.1567 | −0.8628 | 40.1321 | −0.0172 | 4.4415 |
| +0.030 | 4.10×10¹⁹ | 340.3740 | 1.8197 | −1.2318 | 68.1231 | −0.0251 | 6.9189 |
| +0.050 | 6.70×10¹⁹ | 510.9880 | 2.5136 | −1.5636 | 107.9290 | −0.0345 | 10.0576 |

Between those rows, the 1.0×10¹⁷ holes per cm³ of a net doping of 10¹⁷ have this σ/τ, in the same unit:

```
    0.9720     0.0056    -0.0051
    0.0056     0.1803    -0.0001
   -0.0051    -0.0001     0.0240
```

Dividing by ne²/mₑ = 0.2818, also in that unit, gives 1/m in 1/mₑ:

```
    3.449     0.020    -0.018
    0.020     0.640     0.000
   -0.018     0.000     0.085
```

Its principal masses are 0.29 along [1 0 0], 1.6 along [0 1 0] and 12 along [1 0 2]. The conductivity mass of grains side by side is their harmonic mean, 0.719 mₑ. The Fermi level lies 0.139 eV from the edge, inside the gap, where one parabolic band of free electrons would hold 1.14×10¹⁷ per cm³. The density-of-states mass is therefore (1.00×10¹⁷/1.14×10¹⁷)^(2/3) = 0.916 mₑ.

With four different tenths of the k-points left out of the fit, though never the two at the edges, the conductivity mass is 0.7202, 0.7186, 0.7189 and 0.7171. Its largest change, 0.0016 mₑ, is taken as the error from the sampling.

For electrons at 300 K, BoltzTraP2 returned these densities and conductivities, with σ/τ in 10¹⁶ S/(m s):

| Fermi level into the band (eV) | Electrons per cm³ | xx | xy | xz | yy | yz | zz |
| --- | --- | --- | --- | --- | --- | --- | --- |
| −0.149 | 1.24×10¹⁶ | 0.1652 | −0.0003 | −0.0012 | 0.1199 | −0.0001 | 0.0467 |
| −0.129 | 2.69×10¹⁶ | 0.3575 | −0.0006 | −0.0026 | 0.2596 | −0.0003 | 0.1011 |
| −0.109 | 5.81×10¹⁶ | 0.7728 | −0.0014 | −0.0056 | 0.5610 | −0.0007 | 0.2183 |
| −0.089 | 1.25×10¹⁷ | 1.6650 | −0.0029 | −0.0120 | 1.2084 | −0.0015 | 0.4698 |
| −0.069 | 2.69×10¹⁷ | 3.5627 | −0.0063 | −0.0256 | 2.5844 | −0.0032 | 1.0029 |
| −0.049 | 5.69×10¹⁷ | 7.5173 | −0.0132 | −0.0538 | 5.4479 | −0.0067 | 2.1054 |
| −0.029 | 1.18×10¹⁸ | 15.4393 | −0.0271 | −0.1099 | 11.1685 | −0.0135 | 4.2799 |
| −0.009 | 2.34×10¹⁸ | 30.2638 | −0.0536 | −0.2132 | 21.8183 | −0.0258 | 8.2224 |
| +0.011 | 4.40×10¹⁸ | 55.3662 | −0.1001 | −0.3836 | 39.6969 | −0.0458 | 14.5012 |
| +0.031 | 7.68×10¹⁸ | 93.1140 | −0.1741 | −0.6267 | 66.2359 | −0.0746 | 22.9311 |
| +0.051 | 1.25×10¹⁹ | 143.7530 | −0.2741 | −0.9174 | 101.1970 | −0.1111 | 32.1853 |
| +0.071 | 1.90×10¹⁹ | 205.5790 | −0.3847 | −1.1985 | 142.8200 | −0.1508 | 40.2452 |
| +0.091 | 2.75×10¹⁹ | 275.7930 | −0.4828 | −1.4202 | 188.4370 | −0.1919 | 45.6284 |
| +0.111 | 3.81×10¹⁹ | 351.7120 | −0.5372 | −1.6019 | 235.2730 | −0.2391 | 48.4938 |
| +0.131 | 5.14×10¹⁹ | 432.3930 | −0.4790 | −1.8448 | 281.5480 | −0.3035 | 50.4830 |
| +0.151 | 6.83×10¹⁹ | 519.7760 | −0.1755 | −2.2527 | 327.2960 | −0.4028 | 53.3702 |

Between those rows, the 1.0×10¹⁷ electrons per cm³ of a net doping of 10¹⁷ have this σ/τ, in the same unit:

```
    1.3283    -0.0023    -0.0095
   -0.0023     0.9641    -0.0012
   -0.0095    -0.0012     0.3749
```

Dividing by ne²/mₑ = 0.2818, also in that unit, gives 1/m in 1/mₑ:

```
    4.714    -0.008    -0.034
   -0.008     3.421    -0.004
   -0.034    -0.004     1.331
```

Its principal masses are 0.21 along [1 0 0], 0.29 along [0 1 0] and 0.75 along [1 0 2]. The conductivity mass of grains side by side is their harmonic mean, 0.317 mₑ. The Fermi level lies 0.095 eV from the edge, inside the gap, where one parabolic band of free electrons would hold 6.36×10¹⁷ per cm³. The density-of-states mass is therefore (1.00×10¹⁷/6.36×10¹⁷)^(2/3) = 0.291 mₑ.

With four different tenths of the k-points left out of the fit, though never the two at the edges, the conductivity mass is 0.3171, 0.3175, 0.3171 and 0.3169. Its largest change, 5.4×10⁻⁴ mₑ, is taken as the error from the sampling. BoltzTraP2's four fits and sums, for both carriers, took 39 s on 4 CPUs (AMD EPYC).

Hotter carriers reach further from the edge, where a band is no longer a parabola and other valleys begin:

| Carriers | T (K) | Lightest | Middle | Heaviest | Conductivity mass | Density-of-states mass |
| --- | --- | --- | --- | --- | --- | --- |
| holes | 300 | 0.290 | 1.56 | 11.7 | 0.719 | 0.916 |
| holes | 600 | 0.533 | 2.15 | 22.5 | 1.26 | 1.20 |
| holes | 900 | 0.926 | 3.04 | 30.0 | 2.08 | 1.52 |
| electrons | 300 | 0.212 | 0.292 | 0.752 | 0.317 | 0.291 |
| electrons | 600 | 0.321 | 0.484 | 1.74 | 0.521 | 0.378 |
| electrons | 900 | 0.497 | 0.859 | 4.04 | 0.877 | 0.518 |

### The undoped crystal

A band holds carriers as N = 2(m kT/2πħ²)^(3/2) levels at its edge would, with m the density-of-states mass above. Heat then excites nᵢ = √(N_c N_v) exp(−E_g/2kT) of each kind. The gap is 0.534 + 0.345 = 0.879 eV, with the correction from the dielectric-dependent hybrid of r²SCAN, and is kept at its value for atoms at rest. Hybrids differ in how much exact exchange they mix in, and so in the gap. In the calculation of this polymorph's optics, HSE06 widens it by 0.665 − 0.516 = 0.149 eV. That would multiply nᵢ at 300 K by exp((0.345 − 0.149) eV/2kT), which is about 44, and shows how uncertain nᵢ is.

| T (K) | N_c (per cm³) | N_v (per cm³) | E_g/2kT | nᵢ (per cm³) | Fermi level above the valence top (eV) |
| --- | --- | --- | --- | --- | --- |
| 300 | 3.94×10¹⁸ | 2.20×10¹⁹ | 17.00 | 3.86×10¹¹ | 0.462 |
| 600 | 1.65×10¹⁹ | 9.30×10¹⁹ | 8.50 | 7.98×10¹⁵ | 0.484 |
| 900 | 4.86×10¹⁹ | 2.43×10²⁰ | 5.67 | 3.76×10¹⁷ | 0.502 |

### The Hall effect

With one kind of carrier alone, a Hall measurement gives n/r in place of the carriers' density n. With one time between collisions, the factor r is 1 for a single parabolic band, and departs from it where bands are warped or where light and heavy carriers conduct together. The sums were taken on a mesh of 75×55×21. For each carrier, S is the sum of v²(−∂f/∂E) along an axis, in 1/mₑ, and A is that of the slopes times the band's curvature in the plane of two axes, in 1/mₑ². For a field along axis 3, r₃ = A₁₂/(S₁S₂), and likewise for the others. None is given where the carriers would have to move along an axis with a mass over 3, since they would hop. A time that changes with energy would raise r. The fit and these sums took 13 s on 16 CPUs (AMD EPYC).

For holes, axes 1, 2 and 3 lie along [−1 0 0], [0 1 0] and [1 0 2].

| T (K) | Per cm³ | S₁ | S₂ | S₃ | A₂₃ | A₁₃ | A₁₂ | r₃ |
| --- | --- | --- | --- | --- | --- | --- | --- | --- |
| 300 | 10¹⁷ | 3.449 | 0.6397 | 0.08523 | 0.06174 | 0.3409 | 1.924 | 0.87 |
| 300 | 10¹⁹ | 3.313 | 0.6246 | 0.07593 | 0.05330 | 0.2953 | 1.748 | 0.84 |
| 300 | 10²⁰ | 2.469 | 0.5571 | 0.04755 | 0.02841 | 0.1671 | 0.8825 | 0.64 |
| 600 | 10¹⁷ | 1.876 | 0.4643 | 0.04448 | 0.03486 | 0.1308 | 0.7699 | 0.88 |
| 600 | 10¹⁹ | 1.838 | 0.4599 | 0.04351 | 0.03423 | 0.1257 | 0.7420 | 0.88 |
| 600 | 10²⁰ | 1.558 | 0.4276 | 0.03779 | 0.03122 | 0.09496 | 0.5644 | 0.85 |
| 900 | 10¹⁷ | 1.081 | 0.3285 | 0.03339 | 0.02959 | 0.06475 | 0.4066 | 1.15 |
| 900 | 10¹⁹ | 1.069 | 0.3267 | 0.03320 | 0.02950 | 0.06364 | 0.4005 | 1.15 |
| 900 | 10²⁰ | 0.9723 | 0.3116 | 0.03178 | 0.02890 | 0.05519 | 0.3537 | 1.17 |

For electrons, axes 1, 2 and 3 lie along [−1 0 0], [0 −1 0] and [1 0 2].

| T (K) | Per cm³ | S₁ | S₂ | S₃ | A₂₃ | A₁₃ | A₁₂ | r₁ | r₂ | r₃ |
| --- | --- | --- | --- | --- | --- | --- | --- | --- | --- | --- |
| 300 | 10¹⁷ | 4.714 | 3.421 | 1.330 | 4.994 | 6.816 | 16.84 | 1.10 | 1.09 | 1.04 |
| 300 | 10¹⁹ | 4.195 | 2.970 | 0.9875 | 3.324 | 4.664 | 13.11 | 1.13 | 1.13 | 1.05 |
| 300 | 10²⁰ | 2.339 | 1.394 | 0.2105 | 0.3527 | 0.7431 | 3.554 | 1.20 | 1.51 | 1.09 |
| 600 | 10¹⁷ | 3.114 | 2.065 | 0.5741 | 1.827 | 2.647 | 8.061 | 1.54 | 1.48 | 1.25 |
| 600 | 10¹⁹ | 2.907 | 1.890 | 0.4795 | 1.440 | 2.135 | 6.956 | 1.59 | 1.53 | 1.27 |
| 600 | 10²⁰ | 1.993 | 1.126 | 0.1746 | 0.3389 | 0.6417 | 2.906 | 1.72 | 1.84 | 1.29 |
| 900 | 10¹⁷ | 2.013 | 1.166 | 0.2487 | 0.6762 | 1.056 | 3.685 | 2.33 | 2.11 | 1.57 |
| 900 | 10¹⁹ | 1.949 | 1.113 | 0.2274 | 0.5974 | 0.9491 | 3.409 | 2.36 | 2.14 | 1.57 |
| 900 | 10²⁰ | 1.585 | 0.8155 | 0.1259 | 0.2507 | 0.4656 | 2.002 | 2.44 | 2.33 | 1.55 |

### Limits

A mass's error bar is its largest change when a tenth of the k-points is left out of the fit. That covers the sampling alone, and not the functional or the model. Along [1 0 2] the holes' mass is over 3, so their motion that way would be by hopping, and band transport's values along it aren't to be believed. Spin–orbit coupling is left out of S9, though heavy elements make up much of a band edge in the run that relaxed the cell, so that side's mass is uncertain. No Boltzmann mobility is given. It would need the static permittivity and the elastic constants of this cell from DFT. Whether the crystal can be doped is a question for its defects.

## Thermoelectric transport in Sr5Ge2Cl2 (S9)

The bands are VASP's, in r²SCAN, with a Hubbard U where the polymorph has one.

The values are those of state S9, which stands for the polymorph. The bands, and any rates of scattering, are those of the calculation of the carriers.

### From the bands alone

The Seebeck coefficient S is the mean entropy that a carrier takes with it, over its charge. It depends on how the time between collisions changes with energy, and not on its size, so with few carriers, all of one kind, the bands nearly settle it. Rigid bands are filled to each doping. Two simple models show how much it hangs on the scattering: one time for all carriers, and a rate in proportion to the density of states, as sound waves give. σ/τ is the conductivity for each second of that one time. A mean S is tr(σS)/tr σ, in which each direction counts by its conductivity, so off-diagonal terms can put it outside the three entries shown. The second model's rate can turn the sign of S, which is that model's doing and no prediction. Where heat excites about as many carriers as the doping gives, electrons and holes cancel in S, which then hangs on the gap and on the ratio of their times.

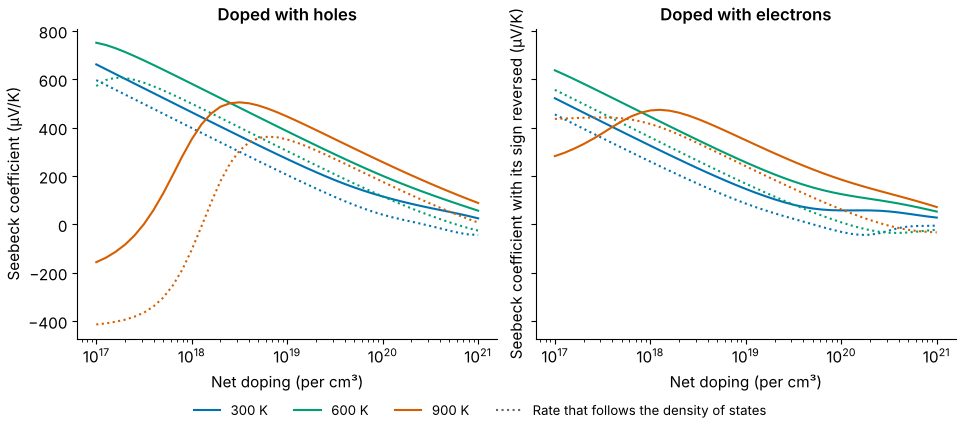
The Seebeck coefficient of Sr5Ge2Cl2 (S9) from its bands alone, for grains side by side. Solid lines give every carrier the same time between collisions, and dotted ones a rate of scattering in proportion to the density of states.

With holes, BoltzTraP2's sums give the following, with S in μV/K:

| T (K) | Net doping per cm³ | Fermi level into the band (eV) | S xx | S yy | S zz | Mean S | Mean S in the second model | σ/τ (S/(m s)) |
| --- | --- | --- | --- | --- | --- | --- | --- | --- |
| 300 | 10¹⁷ | −0.139 | +659 | +682 | +624 | +662 | +597 | 3.92×10¹⁵ |
| 300 | 3×10¹⁷ | −0.111 | +564 | +588 | +529 | +567 | +502 | 1.18×10¹⁶ |
| 300 | 10¹⁸ | −0.080 | +461 | +485 | +426 | +464 | +399 | 3.91×10¹⁶ |
| 300 | 3×10¹⁸ | −0.050 | +367 | +391 | +334 | +370 | +305 | 1.16×10¹⁷ |
| 300 | 10¹⁹ | −0.017 | +267 | +293 | +238 | +270 | +204 | 3.77×10¹⁷ |
| 300 | 3×10¹⁹ | +0.019 | +182 | +212 | +165 | +187 | +117 | 1.05×10¹⁸ |
| 300 | 10²⁰ | +0.068 | +109 | +146 | +104 | +116 | +40 | 2.89×10¹⁸ |
| 300 | 3×10²⁰ | +0.129 | +62 | +94 | +104 | +70 | −4 | 6.28×10¹⁸ |
| 300 | 10²¹ | +0.210 | +17 | +39 | +101 | +25 | −43 | 1.10×10¹⁹ |
| 600 | 10¹⁷ | −0.353 | +751 | +762 | +667 | +751 | +572 | 2.29×10¹⁵ |
| 600 | 3×10¹⁷ | −0.297 | +674 | +713 | +696 | +682 | +589 | 6.74×10¹⁵ |
| 600 | 10¹⁸ | −0.234 | +572 | +615 | +607 | +581 | +499 | 2.24×10¹⁶ |
| 600 | 3×10¹⁸ | −0.177 | +478 | +522 | +515 | +487 | +406 | 6.68×10¹⁶ |
| 600 | 10¹⁹ | −0.114 | +376 | +419 | +415 | +385 | +303 | 2.20×10¹⁷ |
| 600 | 3×10¹⁹ | −0.055 | +284 | +328 | +328 | +294 | +211 | 6.36×10¹⁷ |
| 600 | 10²⁰ | +0.015 | +191 | +234 | +248 | +201 | +116 | 1.90×10¹⁸ |
| 600 | 3×10²⁰ | +0.089 | +116 | +156 | +197 | +127 | +40 | 4.50×10¹⁸ |
| 600 | 10²¹ | +0.188 | +44 | +80 | +136 | +57 | −26 | 8.90×10¹⁸ |
| 900 | 10¹⁷ | −0.492 | −94 | −251 | −362 | −156 | −413 | 1.64×10¹⁶ |
| 900 | 3×10¹⁷ | −0.472 | +58 | −120 | −281 | −10 | −369 | 1.57×10¹⁶ |
| 900 | 10¹⁸ | −0.417 | +391 | +279 | +86 | +352 | −104 | 1.93×10¹⁶ |
| 900 | 3×10¹⁸ | −0.339 | +503 | +514 | +473 | +505 | +295 | 4.26×10¹⁶ |
| 900 | 10¹⁹ | −0.247 | +435 | +476 | +495 | +446 | +351 | 1.35×10¹⁷ |
| 900 | 3×10¹⁹ | −0.160 | +345 | +388 | +415 | +357 | +275 | 3.95×10¹⁷ |
| 900 | 10²⁰ | −0.063 | +246 | +289 | +320 | +258 | +176 | 1.24×10¹⁸ |
| 900 | 3×10²⁰ | +0.033 | +160 | +202 | +239 | +173 | +90 | 3.18×10¹⁸ |
| 900 | 10²¹ | +0.156 | +74 | +115 | +151 | +89 | +8 | 7.17×10¹⁸ |

With four different tenths of the k-points left out of the fit, the mean S at 300 K and 10¹⁹ holes per cm³ is +269.9, +270.3, +270.7 and +269.9.

With electrons, BoltzTraP2's sums give the following, with S in μV/K:

| T (K) | Net doping per cm³ | Fermi level into the band (eV) | S xx | S yy | S zz | Mean S | Mean S in the second model | σ/τ (S/(m s)) |
| --- | --- | --- | --- | --- | --- | --- | --- | --- |
| 300 | 10¹⁷ | −0.095 | −529 | −523 | −494 | −522 | −455 | 8.89×10¹⁵ |
| 300 | 3×10¹⁷ | −0.066 | −435 | −429 | −399 | −428 | −361 | 2.66×10¹⁶ |
| 300 | 10¹⁸ | −0.033 | −333 | −327 | −296 | −326 | −260 | 8.76×10¹⁶ |
| 300 | 3×10¹⁸ | −0.001 | −243 | −237 | −204 | −236 | −172 | 2.55×10¹⁷ |
| 300 | 10¹⁹ | +0.042 | −155 | −148 | −106 | −147 | −86 | 7.66×10¹⁷ |
| 300 | 3×10¹⁹ | +0.096 | −92 | −83 | −32 | −84 | −26 | 1.81×10¹⁸ |
| 300 | 10²⁰ | +0.179 | −66 | −50 | −22 | −58 | +31 | 3.70×10¹⁸ |
| 300 | 3×10²⁰ | +0.259 | −62 | −45 | +1 | −55 | +28 | 6.92×10¹⁸ |
| 300 | 10²¹ | +0.380 | −39 | +2 | +15 | −28 | +5 | 1.38×10¹⁹ |
| 600 | 10¹⁷ | −0.264 | −650 | −634 | −583 | −637 | −556 | 5.45×10¹⁵ |
| 600 | 3×10¹⁷ | −0.207 | −562 | −542 | −489 | −548 | −463 | 1.62×10¹⁶ |
| 600 | 10¹⁸ | −0.144 | −460 | −439 | −386 | −445 | −360 | 5.36×10¹⁶ |
| 600 | 3×10¹⁸ | −0.086 | −368 | −347 | −293 | −353 | −267 | 1.58×10¹⁷ |
| 600 | 10¹⁹ | −0.019 | −272 | −249 | −193 | −257 | −169 | 4.96×10¹⁷ |
| 600 | 3×10¹⁹ | +0.049 | −197 | −171 | −112 | −181 | −86 | 1.29×10¹⁸ |
| 600 | 10²⁰ | +0.137 | −141 | −109 | −52 | −125 | −9 | 3.09×10¹⁸ |
| 600 | 3×10²⁰ | +0.231 | −110 | −72 | −22 | −95 | +34 | 6.23×10¹⁸ |
| 600 | 10²¹ | +0.365 | −64 | −21 | −16 | −53 | +22 | 1.27×10¹⁹ |
| 900 | 10¹⁷ | −0.367 | −235 | −353 | −414 | −283 | −436 | 1.83×10¹⁶ |
| 900 | 3×10¹⁷ | −0.347 | −341 | −418 | −439 | −372 | −442 | 2.13×10¹⁶ |
| 900 | 10¹⁸ | −0.292 | −474 | −473 | −437 | −471 | −415 | 3.78×10¹⁶ |
| 900 | 3×10¹⁸ | −0.214 | −456 | −425 | −369 | −439 | −340 | 9.74×10¹⁶ |
| 900 | 10¹⁹ | −0.120 | −367 | −330 | −272 | −348 | −241 | 3.09×10¹⁷ |
| 900 | 3×10¹⁹ | −0.030 | −283 | −244 | −185 | −264 | −152 | 8.61×10¹⁷ |
| 900 | 10²⁰ | +0.077 | −204 | −162 | −105 | −185 | −62 | 2.37×10¹⁸ |
| 900 | 3×10²⁰ | +0.188 | −146 | −103 | −57 | −130 | +3 | 5.28×10¹⁸ |
| 900 | 10²¹ | +0.339 | −82 | −44 | −48 | −72 | +33 | 1.12×10¹⁹ |

With four different tenths of the k-points left out of the fit, the mean S at 300 K and 10¹⁹ electrons per cm³ is −146.8, −146.7, −146.6 and −146.7.

### Limits

The error bar on a Seebeck coefficient from the bands alone is its largest change when a tenth of the k-points is left out of the fit. That covers the sampling alone, and not the functional or the model. Along [1 0 2] the holes' mass is over 3, so their motion that way would be by hopping, and band transport's values along it aren't to be believed. Spin–orbit coupling is left out of S9, though heavy elements make up much of a band edge in the run that relaxed the cell, so that side's mass is uncertain. No power factor is given. It would need the static permittivity and the elastic constants of this cell from DFT. The bands are taken as rigid, and as they are at 0 K. Whether the crystal can be doped so far, or survives these temperatures, isn't decided here.
